# Simulated properties of CsZnCuF4, polymorph S41

The nominal charges in CsZnCuF4 are Cs +1, Zn +2, Cu +1 and F -1. A structure search gave the polymorphs and their orderings their names. “The learned potential” is the interatomic potential of that search. Our DFT code, like VASP, is a plane-wave DFT code. These logs supplement a report on the compound, whose other calculations supply the inputs that aren't derived here.

S41, an ordered state, as relaxed in r²SCAN+rVV10 with no U, in fractional coordinates:
Pm; a 7.222, b 6.431, c 9.922, α 90.0, β 94.3, γ 90.0
Cs 1b 0.965 0.500 0.659
Cs 1a 0.045 0.000 0.378
Cs 1a 0.537 0.000 0.099
Cs 1b 0.488 0.500 0.865
Zn 2c 0.014 0.750 0.014
Zn 1a 0.223 0.000 0.734
Zn 1b 0.790 0.500 0.291
Cu 2c 0.516 0.768 0.516
Cu 1b 0.303 0.500 0.310
Cu 1a 0.718 0.000 0.721
F 1b 0.069 0.500 0.374
F 2c 0.726 0.723 0.429
F 1b 0.516 0.500 0.220
F 1a 0.492 0.000 0.799
F 2c 0.849 0.274 0.167
F 2c 0.180 0.775 0.863
F 2c 0.804 0.237 0.886
F 1a 0.131 0.000 0.098
F 2c 0.295 0.778 0.595
F 1b 0.153 0.500 0.076
F 1a 0.955 0.000 0.654
Cs has 7 to 11 F at 2.84–3.44 Å (uncounted ones from 3.43); Zn has 5 or 6 F at 1.90–2.12 Å; Cu has 2 F at 1.83–1.88 Å.
By those neighbours, the Cs polyhedra share corners, edges and faces with one another and form a three-dimensional network; the Zn polyhedra share corners with one another and form chains; no two Cu share an anion. All the bonds between cations and anions together form a three-dimensional network.

A calculation below may use another cell or other axes, or relax the structure again.

## Charges and bonding of CsZnCuF4 in polymorph S41

It is one ordered structure, in space group Pm.

Bader's analysis divides space at the surfaces across which the electron density has no gradient, so that each nucleus has a basin. The basins were found in the density of all electrons, rebuilt from the projector-augmented waves, with the weights of Yu and Trinkle in critic2. The smooth valence density was then added up in them, since a grid can't resolve the cusps at the nuclei.

The cell has 28 atoms, and these vectors in Å, which fix the axes x, y and z and all fractional coordinates: a₁ = (0.0000, -6.4308, 0.0000); a₂ = (-7.2207, 0.0000, 0.1173); a₃ = (0.5792, 0.0000, -9.9052). The density is that of r²SCAN+rVV10 in VASP at 600 eV, on a 3×3×2 mesh of k-points, and is tabulated on a grid of 108×128×180 points.

```
       N       E                     dE             d eps       ncg     rms          rms(c)
DAV:   1    -0.291543224960E+03   -0.29154E+03   -0.71037E+00  3584   0.247E+01    0.857E+00
DAV:   2    -0.291399583659E+03    0.14364E+00   -0.48065E+00  3296   0.297E+01    0.644E+00
DAV:   3    -0.291140310402E+03    0.25927E+00   -0.91757E-01  2936   0.118E+01    0.225E+00
DAV:   4    -0.291150262337E+03   -0.99519E-02   -0.17751E-01  4104   0.315E+00    0.159E+00
DAV:   5    -0.291151288314E+03   -0.10260E-02   -0.42892E-02  3728   0.212E+00    0.990E-01
DAV:   6    -0.291147926120E+03    0.33622E-02   -0.23162E-02  3960   0.169E+00    0.284E-01
DAV:   7    -0.291148176764E+03   -0.25064E-03   -0.86132E-03  3864   0.717E-01    0.103E-01
DAV:   8    -0.291148133442E+03    0.43322E-04   -0.11629E-03  3824   0.285E-01    0.821E-02
DAV:   9    -0.291148135454E+03   -0.20125E-05   -0.21116E-04  3840   0.171E-01    0.402E-02
DAV:  10    -0.291148129101E+03    0.63535E-05   -0.36998E-05  2144   0.767E-02
   1 F= -.29114813E+03 E0= -.29114813E+03  d E =-.381322E-29
```

This is critic2's table, with the atoms in order of atomic number. Volumes are in bohr³, each of 0.14818 Å³. The last column has the valence electrons in each basin, and the columns cp, ncp and mult, which label the sites, aren't used. Nor are Pop and Lap, the sums of the whole density and its Laplacian, which the cusps spoil.

```
* Integrated atomic properties
# Integrable properties 1 to 4
# Id   cp   ncp   Name  Z   mult     Volume            Pop             Lap          electrons
  1    1    1      F    9   --   9.30225349E+01  9.81251966E+00  6.61357880E-01  7.75516963E+00
  2    2    2      F    9   --   9.49081654E+01  9.86612769E+00  4.92587331E-02  7.74688750E+00
  3    3    3      F    9   --   1.03825833E+02  9.78787288E+00  2.04140043E-01  7.74904968E+00
  4    4    4      F    9   --   8.50627370E+01  9.90857460E+00 -3.98224790E-03  7.75383205E+00
  5    5    5      F    9   --   9.36870798E+01  9.76399853E+00 -2.65150219E-02  7.78570960E+00
  6    6    6      F    9   --   8.96054287E+01  9.76965259E+00  5.30906562E-02  7.78895468E+00
  7    7    6      F    9   --   8.96054287E+01  9.76965259E+00  5.30906562E-02  7.78895468E+00
  8    8    5      F    9   --   9.36870798E+01  9.76399853E+00 -2.65150218E-02  7.78570960E+00
  9    9    7      F    9   --   9.65259750E+01  9.77299146E+00 -1.09709665E-01  7.79715010E+00
  10   10   8      F    9   --   9.67975864E+01  9.79727211E+00  3.93871850E-01  7.78628775E+00
  11   11   2      F    9   --   9.49081654E+01  9.86612769E+00  4.92587328E-02  7.74688750E+00
  12   12   9      F    9   --   9.20190378E+01  9.82151285E+00  6.28045435E-01  7.74713890E+00
  13   13   9      F    9   --   9.20190378E+01  9.82151285E+00  6.28045435E-01  7.74713890E+00
  14   14   7      F    9   --   9.65259750E+01  9.77299146E+00 -1.09709665E-01  7.79715010E+00
  15   15   10     F    9   --   9.72455129E+01  9.76434144E+00 -1.13969695E-01  7.77308265E+00
  16   16   11     F    9   --   9.00548820E+01  9.80749332E+00  1.47373878E+00  7.76309218E+00
  17   17   12     Cu   29  --   1.23963961E+02  3.47513173E+01 -5.68971361E-01  1.03724607E+01
  18   18   12     Cu   29  --   1.23963961E+02  3.47513173E+01 -5.68971362E-01  1.03724607E+01
  19   19   13     Cu   29  --   1.24592289E+02  2.97896167E+01  4.39791526E-01  1.03052435E+01
  20   20   14     Cu   29  --   9.43126371E+01  3.19143469E+01 -7.17068896E-01  1.02301655E+01
  21   21   15     Zn   30  --   6.64488101E+01  2.80351204E+01  4.16917170E-02  1.05394515E+01
  22   22   15     Zn   30  --   6.64488101E+01  2.80351204E+01  4.16917169E-02  1.05394515E+01
  23   23   16     Zn   30  --   5.70195607E+01  2.84801358E+01  3.27101124E-02  1.04947215E+01
  24   24   17     Zn   30  --   5.82300248E+01  3.01110702E+01 -5.30159655E-01  1.04885263E+01
  25   25   18     Cs   55  --   2.09895046E+02  5.25295409E+01 -5.83105598E-01  8.08861987E+00
  26   26   19     Cs   55  --   2.13163572E+02  5.78565396E+01 -2.86409775E+00  8.09020084E+00
  27   27   20     Cs   55  --   2.41738730E+02  5.38987544E+01  4.22050907E-01  8.07802032E+00
  28   28   21     Cs   55  --   2.21636445E+02  5.26363421E+01  1.05094176E+00  8.08848143E+00
------------------------------------------------------------------------------------------------
  Sum                            3.10091431E+03  6.19655862E+02 -3.55040441E-11  2.39999999E+02
```

critic2 took 6.1 s, reading the grids included, with 16 threads (AMD EPYC).

The basins hold 240.000 of the cell's 240 valence electrons, and fill 459.51 of its 459.51 Å³. An atom's charge is the valence count that the calculation gives it, less the electrons N in its basin. Its radius is that of a sphere of the basin's volume.

| Site | Atoms | Fractional position | Valence | N | Charge (e) | Volume (Å³) | Radius (Å) |
| --- | --- | --- | --- | --- | --- | --- | --- |
| Cs1 | 1 | 0.500 0.965 0.659 | 9 | 8.089 | +0.911 | 31.10 | 1.95 |
| Cs2 | 1 | 0.000 0.045 0.378 | 9 | 8.090 | +0.910 | 31.59 | 1.96 |
| Cs3 | 1 | 0.000 0.537 0.099 | 9 | 8.078 | +0.922 | 35.82 | 2.04 |
| Cs4 | 1 | 0.500 0.488 0.865 | 9 | 8.088 | +0.912 | 32.84 | 1.99 |
| Zn1 | 2 | 0.250 0.014 0.014 | 12 | 10.540 | +1.460 | 9.85 | 1.33 |
| Zn2 | 1 | 0.000 0.223 0.734 | 12 | 10.495 | +1.505 | 8.45 | 1.26 |
| Zn3 | 1 | 0.500 0.790 0.291 | 12 | 10.489 | +1.511 | 8.63 | 1.27 |
| Cu1 | 2 | 0.232 0.516 0.516 | 11 | 10.373 | +0.627 | 18.37 | 1.64 |
| Cu2 | 1 | 0.500 0.303 0.310 | 11 | 10.305 | +0.695 | 18.46 | 1.64 |
| Cu3 | 1 | 0.000 0.718 0.721 | 11 | 10.230 | +0.770 | 13.98 | 1.49 |
| F1 | 1 | 0.500 0.069 0.374 | 7 | 7.755 | -0.755 | 13.78 | 1.49 |
| F2 | 2 | 0.277 0.726 0.429 | 7 | 7.747 | -0.747 | 14.06 | 1.50 |
| F3 | 1 | 0.500 0.516 0.220 | 7 | 7.749 | -0.749 | 15.39 | 1.54 |
| F4 | 1 | 0.000 0.492 0.799 | 7 | 7.754 | -0.754 | 12.61 | 1.44 |
| F5 | 2 | 0.726 0.849 0.167 | 7 | 7.786 | -0.786 | 13.88 | 1.49 |
| F6 | 2 | 0.225 0.180 0.863 | 7 | 7.789 | -0.789 | 13.28 | 1.47 |
| F7 | 2 | 0.763 0.804 0.886 | 7 | 7.797 | -0.797 | 14.30 | 1.51 |
| F8 | 1 | 0.000 0.131 0.098 | 7 | 7.786 | -0.786 | 14.34 | 1.51 |
| F9 | 2 | 0.222 0.295 0.595 | 7 | 7.747 | -0.747 | 13.64 | 1.48 |
| F10 | 1 | 0.500 0.153 0.076 | 7 | 7.773 | -0.773 | 14.41 | 1.51 |
| F11 | 1 | 0.000 0.955 0.654 | 7 | 7.763 | -0.763 | 13.34 | 1.47 |

For an error bar the charges were found again in r²SCAN with lighter settings: 500 eV, a 2×2×1 mesh, a grid of 90×100×144 points and no rVV10.

```
* Integrated atomic properties
# Integrable properties 1 to 4
# Id   cp   ncp   Name  Z   mult     Volume            Pop             Lap          electrons
  1    1    1      F    9   --   9.29813709E+01  9.96186967E+00 -2.72493594E+00  7.75436135E+00
  2    2    2      F    9   --   9.43821673E+01  9.74690736E+00  5.07804097E-01  7.74442943E+00
  3    3    3      F    9   --   1.03829428E+02  9.72435725E+00  1.03050151E+00  7.74824265E+00
  4    4    4      F    9   --   8.50404712E+01  9.92511977E+00  1.11397045E+00  7.75265720E+00
  5    5    5      F    9   --   9.32493341E+01  9.82428576E+00  5.17280661E-02  7.78429505E+00
  6    6    6      F    9   --   8.92831137E+01  9.78993522E+00  5.91235172E-02  7.78772730E+00
  7    7    6      F    9   --   8.92831137E+01  9.78993522E+00  5.91235172E-02  7.78772730E+00
  8    8    5      F    9   --   9.32493341E+01  9.82428576E+00  5.17280661E-02  7.78429505E+00
  9    9    7      F    9   --   9.64591515E+01  9.69898738E+00 -2.95014405E-01  7.79756853E+00
  10   10   8      F    9   --   9.66837167E+01  1.00982654E+01 -9.93288447E-02  7.78625121E+00
  11   11   2      F    9   --   9.43821673E+01  9.74690736E+00  5.07804097E-01  7.74442943E+00
  12   12   9      F    9   --   9.15492343E+01  9.71454753E+00  5.23632880E-02  7.74469540E+00
  13   13   9      F    9   --   9.15492343E+01  9.71454753E+00  5.23632879E-02  7.74469540E+00
  14   14   7      F    9   --   9.64591515E+01  9.69898738E+00 -2.95014405E-01  7.79756853E+00
  15   15   10     F    9   --   9.68840693E+01  9.81008549E+00  4.55281554E-02  7.77237988E+00
  16   16   11     F    9   --   8.99476377E+01  9.74342734E+00  7.36285615E-01  7.76232304E+00
  17   17   12     Cu   29  --   1.24175428E+02  2.72358460E+01 -1.52392893E-01  1.03753631E+01
  18   18   12     Cu   29  --   1.24175428E+02  2.72358460E+01 -1.52392893E-01  1.03753631E+01
  19   19   13     Cu   29  --   1.25282153E+02  2.76793657E+01  8.60910995E-01  1.03095103E+01
  20   20   14     Cu   29  --   9.44011232E+01  3.21528107E+01 -9.06138008E-01  1.02304581E+01
  21   21   15     Zn   30  --   6.66176843E+01  2.71638515E+01  1.51579242E-01  1.05388817E+01
  22   22   15     Zn   30  --   6.66176843E+01  2.71638515E+01  1.51579241E-01  1.05388817E+01
  23   23   16     Zn   30  --   5.73078845E+01  2.75227200E+01 -3.47443777E-01  1.04950535E+01
  24   24   17     Zn   30  --   5.86247920E+01  3.86856987E+01  4.35580315E-03  1.04894897E+01
  25   25   18     Cs   55  --   2.10115016E+02  5.28869402E+01 -9.78177512E-01  8.09053657E+00
  26   26   19     Cs   55  --   2.13622474E+02  5.18120629E+01  6.92113190E-01  8.09252910E+00
  27   27   20     Cs   55  --   2.42428464E+02  5.30523511E+01  7.67970850E-01  8.08026275E+00
  28   28   21     Cs   55  --   2.21792421E+02  5.27018987E+01 -9.37473421E-01  8.08869685E+00
  29    --   --    ??   --  --   5.41059375E-01  1.32351206E-03 -8.52089583E-03  1.32441978E-03
------------------------------------------------------------------------------------------------
  Sum                            3.10091431E+03  6.02107018E+02 -3.05071714E-11  2.39999998E+02
```

critic2 took 4.1 s, reading the grids included, with 16 threads (Intel(R) Xeon(R) Processor).

Then they were found with those settings in the hybrid HSE06.

```
       N       E                     dE             d eps       ncg     rms          rms(c)
DAV:   1    -0.145046300161E+03   -0.14505E+03   -0.28588E+00  1830   0.543E+01    0.212E+01
DAV:   2    -0.145077795109E+03   -0.31495E-01   -0.10350E+00  1635   0.837E+00    0.207E+01
DAV:   3    -0.145067490201E+03    0.10305E-01   -0.15192E-01  1860   0.368E+00    0.169E+01
DAV:   4    -0.145068035452E+03   -0.54525E-03   -0.21380E-02  1665   0.188E+00    0.130E+01
DAV:   5    -0.145065153861E+03    0.28816E-02   -0.52070E-03   915   0.900E-01    0.987E+00
DAV:   6    -0.145064049705E+03    0.11042E-02   -0.26942E-03   960   0.400E-01    0.751E+00
DAV:   7    -0.145063491644E+03    0.55806E-03   -0.66282E-04   720   0.231E-01    0.570E+00
DAV:   8    -0.145063183745E+03    0.30790E-03   -0.45983E-04   720   0.222E-01    0.434E+00
DAV:   9    -0.145063049758E+03    0.13399E-03   -0.47364E-04   720   0.188E-01    0.331E+00
DAV:  10    -0.145062993193E+03    0.56565E-04   -0.35764E-04   720   0.220E-01    0.253E+00
DAV:  11    -0.145062980138E+03    0.13055E-04   -0.32037E-04   720   0.170E-01    0.194E+00
DAV:  12    -0.145062984115E+03   -0.39764E-05   -0.23153E-04   720   0.163E-01    0.150E+00
DAV:  13    -0.145062994948E+03   -0.10833E-04   -0.18798E-04   720   0.146E-01    0.116E+00
DAV:  14    -0.145063007116E+03   -0.12168E-04   -0.14048E-04   720   0.135E-01
   1 F= -.14506301E+03 E0= -.14506301E+03  d E =-.773295E-25
```

```
* Integrated atomic properties
# Integrable properties 1 to 4
# Id   cp   ncp   Name  Z   mult     Volume            Pop             Lap          electrons
  1    1    1      F    9   --   9.36570932E+01  9.97441290E+00 -2.63257010E+00  7.76675289E+00
  2    2    2      F    9   --   9.52541255E+01  9.75802116E+00  4.73949110E-01  7.75568730E+00
  3    3    3      F    9   --   1.04565223E+02  9.73619843E+00  1.18043961E+00  7.76008289E+00
  4    4    4      F    9   --   8.56131783E+01  9.93650527E+00  8.95440603E-01  7.76356930E+00
  5    5    5      F    9   --   9.36477064E+01  9.83385475E+00  4.85157829E-02  7.79376856E+00
  6    6    6      F    9   --   8.96594665E+01  9.79942135E+00  5.50388889E-02  7.79657681E+00
  7    7    6      F    9   --   8.96594808E+01  9.79942145E+00  5.50402474E-02  7.79657696E+00
  8    8    5      F    9   --   9.36476980E+01  9.83385460E+00  4.85156137E-02  7.79376829E+00
  9    9    7      F    9   --   9.71149815E+01  9.70960524E+00 -2.66482565E-01  7.80752070E+00
  10   10   8      F    9   --   9.73221065E+01  1.01060036E+01 -9.29018980E-02  7.79425163E+00
  11   11   2      F    9   --   9.52541298E+01  9.75802116E+00  4.73944854E-01  7.75568723E+00
  12   12   9      F    9   --   9.23293768E+01  9.72607402E+00  7.15765113E-02  7.75596716E+00
  13   13   9      F    9   --   9.23293894E+01  9.72607429E+00  7.15776383E-02  7.75596741E+00
  14   14   7      F    9   --   9.71149439E+01  9.70960502E+00 -2.66481573E-01  7.80752045E+00
  15   15   10     F    9   --   9.75300406E+01  9.81844267E+00  1.44269643E-02  7.78061296E+00
  16   16   11     F    9   --   9.05939173E+01  9.75507464E+00  9.55476314E-01  7.77340030E+00
  17   17   12     Cu   29  --   1.22209548E+02  2.72126822E+01 -8.77986354E-02  1.03531777E+01
  18   18   12     Cu   29  --   1.22209534E+02  2.72126818E+01 -8.77956905E-02  1.03531777E+01
  19   19   13     Cu   29  --   1.22954245E+02  2.76658105E+01  8.40503803E-01  1.02972814E+01
  20   20   14     Cu   29  --   9.32027645E+01  3.21572223E+01 -8.52632297E-01  1.02349123E+01
  21   21   15     Zn   30  --   6.54609684E+01  2.71433462E+01  1.26667807E-01  1.05185010E+01
  22   22   15     Zn   30  --   6.54609224E+01  2.71433423E+01  1.26664738E-01  1.05185000E+01
  23   23   16     Zn   30  --   5.65712068E+01  2.75061905E+01 -3.54583670E-01  1.04784726E+01
  24   24   17     Zn   30  --   5.78086396E+01  3.86677712E+01 -1.08784739E-01  1.04719977E+01
  25   25   18     Cs   55  --   2.10145701E+02  5.28770019E+01 -1.03112900E+00  8.08009329E+00
  26   26   19     Cs   55  --   2.13955565E+02  5.18016215E+01  5.79494071E-01  8.08305723E+00
  27   27   20     Cs   55  --   2.43181044E+02  5.30441420E+01  6.93188315E-01  8.07301959E+00
  28   28   21     Cs   55  --   2.21894532E+02  5.26925747E+01 -8.83620768E-01  8.07879124E+00
  29    --   --    ??   --  --   5.66780838E-01  1.29949364E-03 -4.56799380E-02  1.30495133E-03
------------------------------------------------------------------------------------------------
  Sum                            3.10091431E+03  6.02106277E+02 -1.13614049E-11  2.39999998E+02
```

The error bar is the root of the sum of the squares of the two changes in each element's mean. It covers the settings and the choice between these two functionals, and not the choice of how to divide space.

| Element | First run (e) | Lighter settings (e) | HSE06 (e) | ± |
| --- | --- | --- | --- | --- |
| Cs | +0.914 | +0.912 | +0.921 | 0.009 |
| Zn | +1.484 | +1.484 | +1.503 | 0.019 |
| Cu | +0.680 | +0.677 | +0.690 | 0.013 |
| F | -0.770 | -0.768 | -0.779 | 0.010 |

Hirshfeld's rule divides space otherwise. It shares the density at each point among the atoms in proportion to their free, neutral densities, and usually gives smaller charges. Here it was applied to the smooth valence density of the first run.

```
* Integrated atomic properties
# Integrable properties 1 to 4
# Id   cp   ncp   Name  Z   mult     Volume            Pop             Lap          electrons
  1    1    1      F    9   --   6.36032864E+01  9.30949500E+00 -1.94638262E+00  7.24941890E+00
  2    2    2      F    9   --   6.34130255E+01  9.35545168E+00 -1.95523788E+00  7.23335321E+00
  3    3    3      F    9   --   6.75250926E+01  9.27963054E+00 -1.91280377E+00  7.23805146E+00
  4    4    4      F    9   --   5.96558041E+01  9.39398782E+00 -2.00673313E+00  7.23629400E+00
  5    5    5      F    9   --   6.21273717E+01  9.23562916E+00 -2.08205308E+00  7.25553195E+00
  6    6    6      F    9   --   6.04679934E+01  9.23729994E+00 -2.11069300E+00  7.25469735E+00
  7    7    6      F    9   --   6.04679934E+01  9.23729994E+00 -2.11069300E+00  7.25469735E+00
  8    8    5      F    9   --   6.21273717E+01  9.23562916E+00 -2.08205308E+00  7.25553195E+00
  9    9    7      F    9   --   6.45579342E+01  9.26925152E+00 -1.96140800E+00  7.29165621E+00
  10   10   8      F    9   --   6.30238941E+01  9.26143933E+00 -2.09464798E+00  7.24854516E+00
  11   11   2      F    9   --   6.34130255E+01  9.35545168E+00 -1.95523788E+00  7.23335321E+00
  12   12   9      F    9   --   6.28208219E+01  9.31038205E+00 -1.96142744E+00  7.23317291E+00
  13   13   9      F    9   --   6.28208219E+01  9.31038205E+00 -1.96142744E+00  7.23317291E+00
  14   14   7      F    9   --   6.45579342E+01  9.26925152E+00 -1.96140800E+00  7.29165621E+00
  15   15   10     F    9   --   6.23193722E+01  9.21207677E+00 -2.11245314E+00  7.21881138E+00
  16   16   11     F    9   --   6.14998000E+01  9.29140534E+00 -2.01347154E+00  7.24413797E+00
  17   17   12     Cu   29  --   1.38810082E+02  3.51191496E+01  1.15193859E+00  1.07474232E+01
  18   18   12     Cu   29  --   1.38810082E+02  3.51191496E+01  1.15193859E+00  1.07474232E+01
  19   19   13     Cu   29  --   1.44269992E+02  3.02060264E+01  1.46066949E+00  1.07291077E+01
  20   20   14     Cu   29  --   1.19728030E+02  3.24178634E+01  1.78374242E+00  1.07424768E+01
  21   21   15     Zn   30  --   1.19242843E+02  2.90226005E+01  3.42360382E+00  1.15331540E+01
  22   22   15     Zn   30  --   1.19242843E+02  2.90226005E+01  3.42360382E+00  1.15331540E+01
  23   23   16     Zn   30  --   1.07552774E+02  2.95286828E+01  3.74105433E+00  1.15499443E+01
  24   24   17     Zn   30  --   1.13631218E+02  3.11543790E+01  3.75862464E+00  1.15381174E+01
  25   25   18     Cs   55  --   2.58428269E+02  5.31845451E+01  3.16424625E+00  8.73849517E+00
  26   26   19     Cs   55  --   2.69190880E+02  5.85282975E+01  3.23378249E+00  8.75696281E+00
  27   27   20     Cs   55  --   2.94855974E+02  5.45108219E+01  2.88712939E+00  8.68599771E+00
  28   28   21     Cs   55  --   2.72749778E+02  5.32776824E+01  3.04779716E+00  8.72566081E+00
------------------------------------------------------------------------------------------------
  Sum                            3.10091431E+03  6.19655862E+02 -1.12550858E-09  2.39999999E+02
```

critic2 took 22.8 s, reading the grids included, with 16 threads (AMD EPYC).

| Element | Valence | Mean N | Hirshfeld charge (e) | Bader charge (e) |
| --- | --- | --- | --- | --- |
| Cs | 9 | 8.727 | +0.273 | +0.914 |
| Zn | 12 | 11.539 | +0.461 | +1.484 |
| Cu | 11 | 10.742 | +0.258 | +0.680 |
| F | 7 | 7.248 | -0.248 | -0.770 |

The nominal charges are oxidation states that were assumed with the composition, and not calculated, so they need not be this structure's. Against them the mean Bader charges are Cs +0.91 for +1 (91%), Zn +1.48 for +2 (74%), Cu +0.68 for +1 (68%) and F -0.77 for -1 (77%).

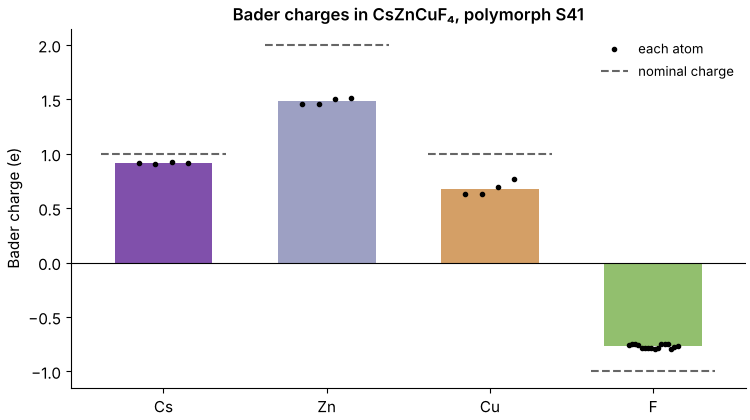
The Bader charge of each atom (dots) and each element's mean (bars), with the assumed nominal charges (dashed).

Neighbours are pairs with no third atom in the sphere that they span, and within 1.2 times either atom's nearest distance, with each distance scaled by the two covalent radii. A contact with under a fifth of the density of the densest one between the same elements is left out, as is one whose line dips twice. Along each pair's straight line the density of all electrons was interpolated, and its least value found. That lies close to the bond critical point of an unbent bond. It is low where closed shells touch, and higher where electrons are shared. Its place divides the distance into two radii.

| Pair | Distance (Å) | In the cell | Least density (e/Å³) | First radius (Å) | Second radius (Å) |
| --- | --- | --- | --- | --- | --- |
| Cu1–F9 | 1.829 | 2 | 0.725 | 0.90 | 0.93 |
| Cu1–F2 | 1.829 | 2 | 0.723 | 0.90 | 0.93 |
| Cu2–F3 | 1.835 | 1 | 0.710 | 0.90 | 0.94 |
| Cu2–F1 | 1.844 | 1 | 0.692 | 0.90 | 0.94 |
| Cu3–F4 | 1.859 | 1 | 0.667 | 0.91 | 0.95 |
| Cu3–F11 | 1.879 | 1 | 0.628 | 0.92 | 0.96 |
| Cu2–F10 | 2.491 | 1 | 0.160 | 1.27 | 1.22 |
| Zn1–F7 | 1.905 | 2 | 0.623 | 0.93 | 0.97 |
| Zn1–F10 | 1.969 | 2 | 0.526 | 0.96 | 1.00 |
| Zn3–F5 | 1.972 | 2 | 0.520 | 0.97 | 1.01 |
| Zn1–F8 | 1.974 | 2 | 0.518 | 0.97 | 1.01 |
| Zn2–F6 | 1.979 | 2 | 0.511 | 0.97 | 1.01 |
| Zn1–F6 | 1.991 | 2 | 0.498 | 0.98 | 1.02 |
| Zn1–F5 | 2.001 | 2 | 0.485 | 0.98 | 1.02 |
| Zn2–F4 | 2.001 | 1 | 0.481 | 0.98 | 1.02 |
| Zn2–F11 | 2.038 | 1 | 0.441 | 1.00 | 1.04 |
| Zn3–F3 | 2.049 | 1 | 0.427 | 1.00 | 1.04 |
| Zn3–F2 | 2.058 | 2 | 0.418 | 1.01 | 1.05 |
| Zn2–F9 | 2.075 | 2 | 0.403 | 1.02 | 1.06 |
| Zn3–F1 | 2.121 | 1 | 0.358 | 1.04 | 1.08 |
| Cu1–Cu3 | 2.840 | 2 | 0.159 | 1.39 | 1.45 |
| Cu1–Cu1 | 2.984 | 1 | 0.117 | 1.49 | 1.49 |
| Cu1–Cu2 | 3.006 | 2 | 0.112 | 1.50 | 1.50 |
| Cs4–F6 | 2.836 | 2 | 0.141 | 1.59 | 1.25 |
| Cs4–F7 | 2.837 | 2 | 0.141 | 1.59 | 1.25 |
| Cs2–F11 | 2.864 | 1 | 0.132 | 1.60 | 1.26 |
| Cs2–F8 | 2.890 | 1 | 0.126 | 1.62 | 1.27 |
| Cs3–F5 | 2.901 | 2 | 0.122 | 1.62 | 1.28 |
| Cs3–F8 | 2.933 | 1 | 0.114 | 1.64 | 1.29 |
| Cs3–F4 | 2.965 | 1 | 0.105 | 1.66 | 1.30 |
| Cs2–F2 | 2.983 | 2 | 0.099 | 1.67 | 1.31 |
| Cs1–F1 | 2.984 | 1 | 0.101 | 1.67 | 1.31 |
| Cs2–F5 | 3.007 | 2 | 0.099 | 1.68 | 1.32 |
| Cs1–F6 | 3.027 | 2 | 0.096 | 1.70 | 1.33 |
| Cs2–F9 | 3.062 | 2 | 0.089 | 1.71 | 1.35 |
| Cs1–F9 | 3.082 | 2 | 0.080 | 1.73 | 1.36 |
| Cs1–F7 | 3.108 | 2 | 0.082 | 1.74 | 1.37 |
| Cs1–F2 | 3.108 | 2 | 0.081 | 1.74 | 1.37 |
| Cs1–F11 | 3.216 | 2 | 0.065 | 1.80 | 1.42 |
| Cs2–F1 | 3.221 | 2 | 0.064 | 1.80 | 1.42 |
| Cs4–F4 | 3.282 | 2 | 0.056 | 1.84 | 1.44 |
| Cs4–F10 | 3.306 | 1 | 0.052 | 1.85 | 1.45 |
| Cs3–F7 | 3.336 | 2 | 0.051 | 1.83 | 1.50 |
| Cs4–F9 | 3.425 | 2 | 0.043 | 1.92 | 1.51 |
| Cs3–F3 | 3.441 | 2 | 0.040 | 1.93 | 1.51 |
| Cs3–Cs4 | 3.964 | 2 | 0.033 | 1.98 | 1.98 |
| Cs1–Cs4 | 4.139 | 1 | 0.026 | 2.07 | 2.07 |

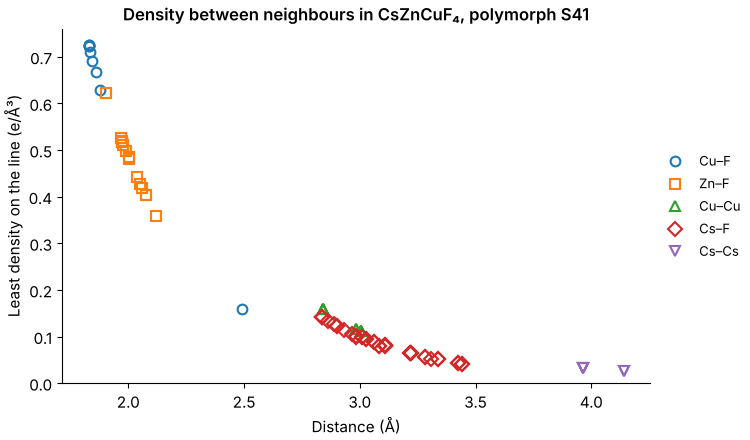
The least electron density on the straight line between each pair of neighbours, against their distance.

This is the density in e/Å³ along the densest contact of each pair of elements, against the share of the way from the first atom to the second.

| Share | Cu–F, 1.83 Å | Zn–F, 1.91 Å | Cu–Cu, 2.84 Å | Cs–F, 2.84 Å | Cs–Cs, 3.96 Å |
| --- | --- | --- | --- | --- | --- |
| 0.15 | 41.8 | 45.9 | 14.8 | 21.9 | 4.79 |
| 0.20 | 23.2 | 22.6 | 4.59 | 5.99 | 1.64 |
| 0.25 | 10.8 | 9.72 | 1.59 | 2.32 | 0.846 |
| 0.30 | 4.82 | 4.18 | 0.68 | 1.33 | 0.414 |
| 0.35 | 2.24 | 1.93 | 0.352 | 0.827 | 0.191 |
| 0.40 | 1.19 | 1.03 | 0.222 | 0.498 | 0.087 |
| 0.45 | 0.803 | 0.694 | 0.171 | 0.295 | 0.0443 |
| 0.50 | 0.728 | 0.624 | 0.16 | 0.185 | 0.0333 |
| 0.55 | 0.856 | 0.725 | 0.181 | 0.142 | 0.0449 |
| 0.60 | 1.18 | 1 | 0.242 | 0.163 | 0.0884 |
| 0.65 | 1.78 | 1.54 | 0.383 | 0.265 | 0.193 |
| 0.70 | 2.77 | 2.45 | 0.721 | 0.515 | 0.417 |
| 0.75 | 4.39 | 3.98 | 1.64 | 1.11 | 0.849 |
| 0.80 | 6.84 | 6.4 | 4.63 | 2.44 | 1.65 |
| 0.85 | 10.1 | 9.71 | 14.7 | 5.34 | 4.8 |

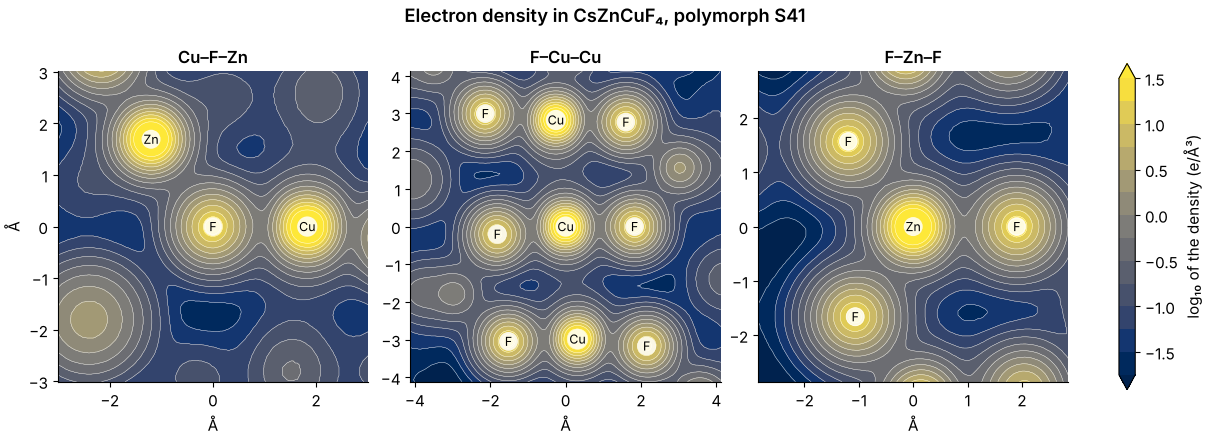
The density of all electrons in planes through Cu–F–Zn, F–Cu–Cu and F–Zn–F, with contours a quarter of a decade apart. Atoms within 0.35 Å of a plane are labelled.

The electron localisation function, ELF, is near 1 where electrons pair, 0.5 in a uniform gas, and near 0 between closed shells. It was found from the smooth valence orbitals on a grid of 40×48×60 points, so it is only qualitative near a nucleus, and means nothing inside the cores. These are its values along the same lines.

| Share | Cu–F | Zn–F | Cu–Cu | Cs–F | Cs–Cs |
| --- | --- | --- | --- | --- | --- |
| 0.25 | 0.01 | 0.03 | 0.23 | 0.88 | 0.91 |
| 0.30 | 0.04 | 0.07 | 0.22 | 0.90 | 0.86 |
| 0.35 | 0.07 | 0.12 | 0.19 | 0.89 | 0.74 |
| 0.40 | 0.09 | 0.14 | 0.19 | 0.82 | 0.36 |
| 0.45 | 0.10 | 0.14 | 0.18 | 0.57 | 0.05 |
| 0.50 | 0.18 | 0.17 | 0.19 | 0.18 | 0.01 |
| 0.55 | 0.39 | 0.33 | 0.24 | 0.05 | 0.05 |
| 0.60 | 0.65 | 0.59 | 0.26 | 0.08 | 0.38 |
| 0.65 | 0.80 | 0.76 | 0.25 | 0.30 | 0.74 |
| 0.70 | 0.82 | 0.81 | 0.27 | 0.64 | 0.86 |
| 0.75 | 0.80 | 0.80 | 0.26 | 0.81 | 0.91 |

| Pair | Mean ELF where the density is least |
| --- | --- |
| Cu–F | 0.13 |
| Zn–F | 0.12 |
| Cu–Cu | 0.16 |
| Cs–F | 0.03 |
| Cs–Cs | 0.01 |

Its maxima above 0.6 that lie over 0.45 Å from every nucleus mark bonding pairs, lone pairs, or the closed outer shell of an anion or a cation. One this close to a heavy atom can lie inside its core. In a void with almost no density the function is unreliable. Those over 0.5 Å beyond the nearest atom's covalent radius aren't listed. This is the highest beside each site.

| Nearest site | ELF | Fractional position | Distance (Å) | Next nearest | Its distance (Å) |
| --- | --- | --- | --- | --- | --- |
| Cs3 | 0.92 | 0.000 0.646 0.067 | 0.87 | F5 | 2.45 |
| Cs4 | 0.91 | 0.500 0.375 0.817 | 0.91 | F6 | 2.33 |
| Cs2 | 0.91 | 0.000 0.938 0.333 | 0.86 | F5 | 2.46 |
| Cs1 | 0.91 | 0.500 0.979 0.750 | 0.90 | F6 | 2.50 |
| F2 | 0.85 | 0.200 0.750 0.417 | 0.54 | Cu1 | 2.03 |
| F11 | 0.85 | 0.000 0.958 0.600 | 0.54 | Cu3 | 2.18 |
| F1 | 0.85 | 0.450 0.062 0.417 | 0.54 | Cu2 | 2.12 |
| F10 | 0.85 | 0.500 0.229 0.067 | 0.56 | Zn1 | 2.27 |
| F9 | 0.85 | 0.750 0.229 0.567 | 0.57 | Cu1 | 2.17 |
| F3 | 0.85 | 0.475 0.500 0.167 | 0.56 | Cu2 | 2.09 |
| F8 | 0.85 | 0.000 0.104 0.150 | 0.56 | Zn1 | 2.17 |
| F6 | 0.85 | 0.250 0.250 0.883 | 0.55 | Zn2 | 2.19 |
| F4 | 0.85 | 0.025 0.500 0.850 | 0.53 | Cu3 | 2.11 |
| F5 | 0.85 | 0.775 0.792 0.150 | 0.54 | Zn1 | 2.18 |
| F7 | 0.85 | 0.750 0.750 0.917 | 0.52 | Zn1 | 2.07 |

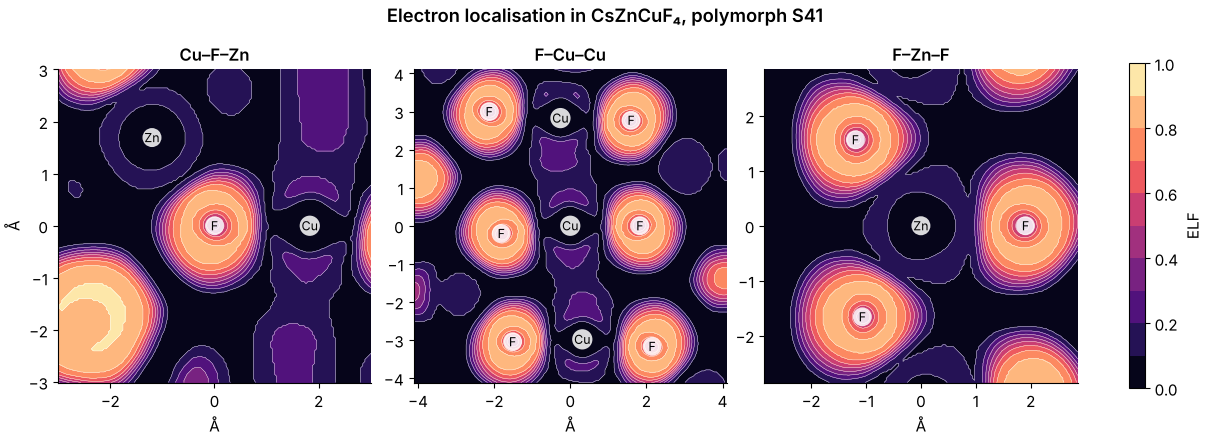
The electron localisation function of the valence electrons in planes through Cu–F–Zn, F–Cu–Cu and F–Zn–F. Atoms within 0.35 Å of a plane are labelled, and values inside their cores mean nothing. Any specks or ragged edges where the density is low are numerical noise.

VASP averages an electron's electrostatic energy in the smooth density over a small sphere round each nucleus. Between atoms of one element, a lower energy tends to bind the core electrons more tightly. It isn't a core level, which also feels exchange and correlation, and the true shape of the atom's own shells inside its sphere. So calculated core levels can split by more or less. These are VASP's values in eV, with the atoms in order of atomic number.

```
 average (electrostatic) potential at core
       1-120.1379       2-120.4457       3-120.2336       4-119.9754       5-119.8657
       6-119.7616       7-119.7616       8-119.8657       9-119.3063      10-120.2637
      11-120.4457      12-120.3958      13-120.3958      14-119.3063      15-120.1908
      16-120.0194      17 -61.7512      18 -61.7512      19 -61.3586      20 -60.8768
      21 -70.2955      22 -70.2955      23 -70.1769      24 -70.3516      25 -74.9633
      26 -74.8667      27 -75.4020      28 -75.0240
```

| Site | Energy at the core (eV) | Below the element's mean (eV) | Madelung potential of the Bader charges (V) | Of the nominal charges (V) |
| --- | --- | --- | --- | --- |
| Cs1 | -74.963 | -0.10 | -7.58 | -8.88 |
| Cs2 | -74.867 | -0.20 | -7.62 | -8.84 |
| Cs3 | -75.402 | +0.34 | -7.49 | -8.64 |
| Cs4 | -75.024 | -0.04 | -7.68 | -9.02 |
| Zn1 | -70.296 | +0.02 | -16.39 | -21.49 |
| Zn2 | -70.177 | -0.10 | -17.14 | -22.66 |
| Zn3 | -70.352 | +0.07 | -17.05 | -22.38 |
| Cu1 | -61.751 | +0.32 | -6.26 | -9.09 |
| Cu2 | -61.359 | -0.08 | -8.08 | -10.87 |
| Cu3 | -60.877 | -0.56 | -9.46 | -12.11 |
| F1 | -120.138 | +0.11 | +7.59 | +10.12 |
| F2 | -120.446 | +0.42 | +8.20 | +11.29 |
| F3 | -120.234 | +0.21 | +7.72 | +10.55 |
| F4 | -119.975 | -0.05 | +7.69 | +10.09 |
| F5 | -119.866 | -0.16 | +8.59 | +11.22 |
| F6 | -119.762 | -0.26 | +8.52 | +11.01 |
| F7 | -119.306 | -0.72 | +7.85 | +10.06 |
| F8 | -120.264 | +0.24 | +9.18 | +12.24 |
| F9 | -120.396 | +0.37 | +8.18 | +11.23 |
| F10 | -120.191 | +0.17 | +8.49 | +11.69 |
| F11 | -120.019 | 0.00 | +7.81 | +10.04 |

The Madelung potentials are Ewald sums over point charges at the other nuclei. A higher one binds electrons more tightly, but it leaves out the atom's own charge and the shapes of its neighbours, so it need not follow small shifts. Their energy, E = ½ Σ qV, is -4.44 eV per atom with the Bader charges and -7.62 with the nominal ones.

## Thermal expansion and heat capacity of polymorph S41

The phonons here are calculated in the learned interatomic potential that was used for the structure search.

A harmonic crystal doesn't expand. A real one does because its frequencies change with strain, so that straining it can lower the phonons' free energy at the cost of some elastic energy. Two routes are taken. The first expands to first order about the static structure, which gives every direction. The second finds the least of the free energy over several volumes, which also gives the bulk modulus against temperature, but it keeps the static shape of the cell at each volume. Neither includes the change of frequency that the phonons' own amplitudes bring.

### Polymorph S41

The structure (Pm, 28 atoms) was taken from DFT and relaxed again in the learned potential, since phonons need a structure at rest in the forces that are used. Its volume went from 16.411 to 17.056 Å³ per atom, a change of 3.9%, and the furthest that an atom moved within the cell was 0.171 Å. The conventional cell is then a = 7.221, b = 6.589 and c = 10.046 Å, with α = 90.0°, β = 92.3° and γ = 90.0°.

The force constants come from moving each of the 28 atoms of the primitive cell by ±0.02 Å along three axes, in a supercell of 336 atoms whose shortest repeat is 18.5 Å. On a mesh of 10×10×6 wave vectors, which avoids Γ, the frequencies reach 18.91 THz and average 6.42 THz. The lowest is 0.15 THz, so none is imaginary.

The mesh's modes are spread as follows, per atom of the crystal. Each mode is divided among the elements by their shares of its kinetic energy.

| Frequency (THz) | All | F | Cu | Zn | Cs |
| --- | --- | --- | --- | --- | --- |
| 0.00 to 0.63 | 0.0373 | 0.0045 | 0.0029 | 0.0028 | 0.0271 |
| 0.63 to 1.26 | 0.1362 | 0.0318 | 0.0235 | 0.0140 | 0.0669 |
| 1.26 to 1.89 | 0.2776 | 0.0618 | 0.0684 | 0.0195 | 0.1278 |
| 1.89 to 2.52 | 0.3196 | 0.0570 | 0.1017 | 0.0262 | 0.1348 |
| 2.52 to 3.15 | 0.1967 | 0.0726 | 0.0582 | 0.0282 | 0.0376 |
| 3.15 to 3.78 | 0.1913 | 0.0882 | 0.0454 | 0.0428 | 0.0149 |
| 3.78 to 4.41 | 0.1854 | 0.0975 | 0.0297 | 0.0480 | 0.0101 |
| 4.41 to 5.04 | 0.1410 | 0.0900 | 0.0146 | 0.0323 | 0.0041 |
| 5.04 to 5.67 | 0.1655 | 0.1193 | 0.0142 | 0.0296 | 0.0024 |
| 5.67 to 6.30 | 0.1393 | 0.1026 | 0.0078 | 0.0281 | 0.0008 |
| 6.30 to 6.93 | 0.1185 | 0.0930 | 0.0040 | 0.0208 | 0.0006 |
| 6.93 to 7.56 | 0.1152 | 0.0963 | 0.0032 | 0.0153 | 0.0004 |
| 7.56 to 8.19 | 0.0968 | 0.0798 | 0.0016 | 0.0150 | 0.0004 |
| 8.19 to 8.82 | 0.0868 | 0.0724 | 0.0015 | 0.0127 | 0.0002 |
| 8.82 to 9.45 | 0.0690 | 0.0497 | 0.0024 | 0.0169 | 0.0001 |
| 9.45 to 10.08 | 0.1132 | 0.0804 | 0.0029 | 0.0298 | 0.0001 |
| 10.08 to 10.71 | 0.0515 | 0.0426 | 0.0008 | 0.0080 | 0.0001 |
| 10.71 to 11.34 | 0.0232 | 0.0192 | 0.0002 | 0.0038 | 0.0000 |
| 11.34 to 11.98 | 0.0360 | 0.0302 | 0.0002 | 0.0055 | 0.0000 |
| 11.98 to 12.61 | 0.0082 | 0.0070 | 0.0000 | 0.0011 | 0.0000 |
| 12.61 to 13.24 | 0.0770 | 0.0673 | 0.0007 | 0.0090 | 0.0000 |
| 13.24 to 13.87 | 0.0855 | 0.0740 | 0.0010 | 0.0104 | 0.0000 |
| 13.87 to 14.50 | 0.0464 | 0.0441 | 0.0004 | 0.0019 | 0.0000 |
| 14.50 to 15.13 | 0.0615 | 0.0580 | 0.0011 | 0.0024 | 0.0000 |
| 15.13 to 15.76 | 0.0673 | 0.0611 | 0.0023 | 0.0039 | 0.0000 |
| 15.76 to 16.39 | 0.0131 | 0.0116 | 0.0013 | 0.0002 | 0.0000 |
| 16.39 to 17.02 | 0.0621 | 0.0462 | 0.0155 | 0.0004 | 0.0000 |
| 17.02 to 17.65 | 0.0188 | 0.0134 | 0.0053 | 0.0001 | 0.0000 |
| 17.65 to 18.28 | 0.0375 | 0.0264 | 0.0110 | 0.0001 | 0.0000 |
| 18.28 to 18.91 | 0.0225 | 0.0161 | 0.0063 | 0.0001 | 0.0000 |

#### Heat capacity and entropy

With x = hν/kT, a mode adds k·x²eˣ/(eˣ − 1)² to the heat capacity, k[x/(eˣ − 1) − ln(1 − e⁻ˣ)] to the entropy, and hν/2 + kT ln(1 − e⁻ˣ) to the free energy. These are averaged over the mesh, and given per atom. The mean square frequency is 63.47 THz², which corresponds to a Debye temperature of (h/k)·√(5⟨ν²⟩/3) = 494 K.

| T (K) | Free energy (meV) | Energy (meV) | Entropy (k) | Cv (k) | Cv (J/(g K)) |
| --- | --- | --- | --- | --- | --- |
| 0 | 39.80 | 39.80 | 0.0000 | 0.0000 | 0.0000 |
| 30 | 39.55 | 40.31 | 0.2932 | 0.5287 | 0.0911 |
| 40 | 39.22 | 40.86 | 0.4772 | 0.7573 | 0.1305 |
| 50 | 38.72 | 41.60 | 0.6685 | 0.9606 | 0.1655 |
| 75 | 36.77 | 44.14 | 1.1403 | 1.3743 | 0.2368 |
| 100 | 33.83 | 47.45 | 1.5803 | 1.6859 | 0.2905 |
| 125 | 29.99 | 51.35 | 1.9835 | 1.9265 | 0.3319 |
| 150 | 25.31 | 55.72 | 2.3521 | 2.1152 | 0.3644 |
| 200 | 13.74 | 65.45 | 3.0002 | 2.3830 | 0.4105 |
| 250 | −0.40 | 76.11 | 3.5517 | 2.5540 | 0.4400 |
| 300 | −16.75 | 87.38 | 4.0279 | 2.6664 | 0.4594 |
| 350 | −35.03 | 99.04 | 4.4451 | 2.7428 | 0.4725 |
| 400 | −54.99 | 110.98 | 4.8150 | 2.7966 | 0.4818 |
| 450 | −76.47 | 123.12 | 5.1468 | 2.8355 | 0.4885 |
| 500 | −99.30 | 135.40 | 5.4471 | 2.8645 | 0.4935 |
| 600 | −148.57 | 160.27 | 5.9731 | 2.9038 | 0.5003 |
| 700 | −202.02 | 185.40 | 6.4227 | 2.9283 | 0.5045 |
| 800 | −259.10 | 210.71 | 6.8149 | 2.9446 | 0.5073 |
| 900 | −319.35 | 236.14 | 7.1624 | 2.9560 | 0.5093 |
| 1000 | −382.44 | 261.65 | 7.4743 | 2.9642 | 0.5107 |

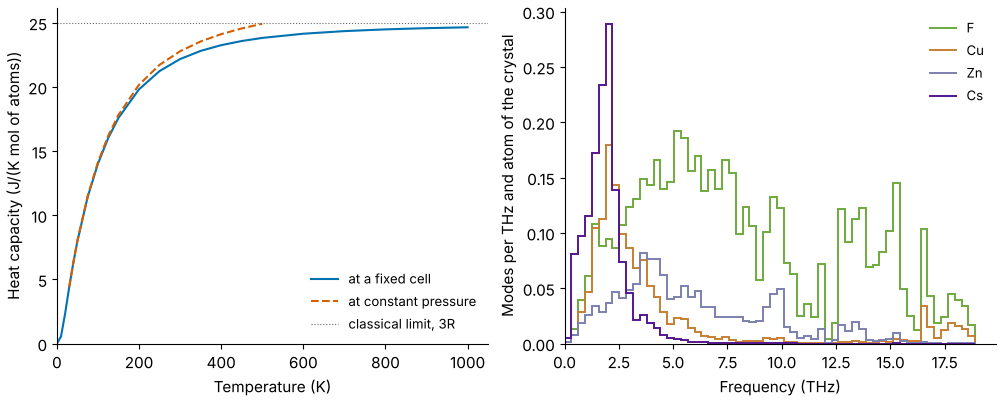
The lattice's heat capacity in S41 (left), and the density of the phonons from which it comes, divided among the elements by their shares of each mode's kinetic energy (right). The curve at constant pressure ends before the strain from warming passes 1.7% in the mean or 3% in one direction.

#### Stiffness

The cell was strained by ±0.6% in each of the six Voigt directions, with shears as engineering strains, and its atoms were relaxed each time. x, y and z are the Cartesian axes in which the conventional cell's unit vectors are a = (−1.000, 0.000, 0.000), b = (0.000, 1.000, 0.000), c = (0.041, 0.000, −0.999). Stresses are in GPa, and positive in tension.

| Strain | xx | yy | zz | yz | xz | xy | Energy (meV/atom) | Largest shift (Å) |
| --- | --- | --- | --- | --- | --- | --- | --- | --- |
| +xx | 0.537 | 0.138 | 0.208 | 0.000 | −0.095 | 0.000 | 0.174 | 0.018 |
| −xx | −0.550 | −0.145 | −0.218 | 0.000 | 0.095 | 0.000 | 0.177 | 0.019 |
| +yy | 0.139 | 0.202 | 0.122 | 0.000 | −0.013 | 0.000 | 0.067 | 0.017 |
| −yy | −0.144 | −0.210 | −0.127 | 0.000 | 0.012 | 0.000 | 0.068 | 0.017 |
| +zz | 0.208 | 0.121 | 0.332 | 0.000 | −0.076 | 0.000 | 0.108 | 0.012 |
| −zz | −0.218 | −0.128 | −0.349 | 0.000 | 0.077 | 0.000 | 0.112 | 0.012 |
| +yz | −0.001 | 0.000 | −0.001 | 0.066 | 0.000 | −0.018 | 0.023 | 0.008 |
| −yz | −0.001 | 0.000 | −0.001 | −0.066 | 0.000 | 0.018 | 0.023 | 0.008 |
| +xz | −0.095 | −0.013 | −0.076 | 0.000 | 0.106 | 0.000 | 0.035 | 0.013 |
| −xz | 0.095 | 0.012 | 0.077 | 0.000 | −0.107 | 0.000 | 0.036 | 0.013 |
| +xy | 0.002 | 0.000 | −0.001 | −0.018 | −0.001 | 0.047 | 0.017 | 0.029 |
| −xy | 0.002 | 0.000 | −0.001 | 0.018 | −0.001 | −0.047 | 0.015 | 0.029 |

Each column of the stiffness is the difference between two such stresses over 0.012. So C₁₁ = (0.537 − (−0.550))/0.012 = 90.6 GPa. Making the matrix symmetric and giving it the relaxed structure's symmetry changes no entry by more than 0.1 GPa.

| C (GPa) | xx | yy | zz | yz | xz | xy |
| --- | --- | --- | --- | --- | --- | --- |
| xx | 90.6 | 23.6 | 35.5 | 0.0 | −15.9 | 0.0 |
| yy | 23.6 | 34.3 | 20.8 | 0.0 | −2.1 | 0.0 |
| zz | 35.5 | 20.8 | 56.7 | 0.0 | −12.8 | 0.0 |
| yz | 0.0 | 0.0 | 0.0 | 11.0 | 0.0 | −2.9 |
| xz | −15.9 | −2.1 | −12.8 | 0.0 | 17.7 | 0.0 |
| xy | 0.0 | 0.0 | 0.0 | −2.9 | 0.0 | 7.8 |

Its least eigenvalue is 6.0 GPa, so it resists every strain. Its inverse is the compliance S, and one over the sum of S's upper left nine entries is the static bulk modulus under even pressure, 28.3 GPa.

#### Grüneisen parameters

The force constants were calculated again in each of the twelve strained cells. A mode with eigenvector e and angular frequency ω then has γᵢ = −⟨e|∂D/∂εᵢ|e⟩/(2ω²) = −∂ln ω/∂εᵢ, where D is the dynamical matrix, and its volume parameter is the mean of γ along x, y and z. The optical modes at Γ are these. Each tensor is given the relaxed structure's symmetry, since a supercell can have less. Modes within 0.005 THz share their mean. No separate long-range electric term is added to the phonons, so the splitting of longitudinal from transverse optical modes is missing at Γ and rough near it.

| Mode | THz | Mostly | γ xx | γ yy | γ zz | γ volume |
| --- | --- | --- | --- | --- | --- | --- |
| 4 | 0.88 | Cs 56% | −1.67 | 7.25 | 0.41 | 2.00 |
| 5 | 0.94 | Cs 90% | 1.77 | 0.47 | 3.21 | 1.82 |
| 6 | 1.35 | Cs 64% | 1.97 | 1.37 | 1.09 | 1.47 |
| 7 | 1.37 | Cs 44% | −0.53 | 2.07 | 2.14 | 1.23 |
| 8 | 1.46 | Cs 43% | 1.19 | 0.60 | −0.25 | 0.51 |
| 9 | 1.47 | F 46% | 4.08 | 1.78 | 2.09 | 2.65 |
| 10 | 1.61 | Cs 78% | 2.63 | 1.29 | 0.78 | 1.57 |
| 11 | 1.72 | F 53% | 1.04 | 5.15 | 2.22 | 2.80 |
| 12 | 1.79 | Cu 62% | 0.95 | 2.24 | 0.64 | 1.28 |
| 13 | 1.89 | Cs 51% | 1.86 | 4.11 | 0.45 | 2.14 |
| 14 | 1.94 | Cu 43% | 0.92 | 1.18 | 0.47 | 0.86 |
| 15 | 2.05 | Cs 58% | 1.77 | 1.27 | 1.88 | 1.64 |
| 16 | 2.07 | Cs 47% | 2.53 | 2.34 | 3.46 | 2.78 |
| 17 | 2.11 | Cs 44% | 1.22 | 1.74 | 1.73 | 1.56 |
| 18 | 2.26 | Zn 36% | 1.56 | −0.24 | 0.99 | 0.77 |
| 19 | 2.29 | Cs 65% | 2.16 | 1.80 | 3.77 | 2.58 |
| 20 | 2.31 | Cs 49% | 1.27 | 2.20 | 1.26 | 1.58 |
| 21 | 2.32 | Cs 52% | 1.86 | 1.71 | 1.75 | 1.77 |
| 22 | 2.43 | Cu 43% | 2.26 | 1.59 | 1.89 | 1.91 |
| 23 | 2.47 | Cu 50% | 1.02 | 1.08 | 1.18 | 1.10 |
| 24 | 2.59 | F 61% | 2.09 | 1.30 | 1.57 | 1.66 |
| 25 | 2.77 | F 58% | 0.51 | 1.79 | 0.88 | 1.06 |
| 26 | 2.86 | Cs 56% | 1.73 | 1.07 | 3.63 | 2.14 |
| 27 | 3.00 | F 42% | 0.57 | 0.97 | 0.94 | 0.83 |
| 28 | 3.11 | Cu 50% | 0.34 | 0.62 | 1.47 | 0.81 |
| 29 | 3.17 | F 61% | 0.67 | 0.91 | 0.32 | 0.64 |
| 30 | 3.46 | F 54% | 1.48 | 1.28 | 1.32 | 1.36 |
| 31 | 3.59 | Zn 38% | −0.15 | 0.45 | 1.16 | 0.49 |
| 32 | 3.67 | F 35% | 2.49 | 1.62 | 1.10 | 1.73 |
| 33 | 3.74 | F 58% | 1.54 | 1.42 | 0.91 | 1.29 |
| 34 | 3.81 | F 52% | 1.00 | 0.13 | 0.45 | 0.53 |
| 35 | 3.99 | F 51% | 0.88 | 0.90 | 1.62 | 1.13 |
| 36 | 4.04 | F 61% | 0.46 | 1.23 | 0.49 | 0.73 |
| 37 | 4.23 | F 51% | 0.31 | 0.58 | 1.35 | 0.75 |
| 38 | 4.28 | F 53% | 0.66 | 0.59 | 0.78 | 0.67 |
| 39 | 4.60 | F 76% | 0.56 | 0.62 | 1.12 | 0.77 |
| 40 | 4.74 | F 46% | 1.06 | 0.71 | 0.77 | 0.84 |
| 41 | 4.97 | F 73% | 0.45 | 0.63 | 0.61 | 0.56 |
| 42 | 5.06 | F 77% | 0.99 | 0.47 | 0.48 | 0.65 |
| 43 | 5.21 | F 70% | 1.10 | 0.84 | 0.92 | 0.96 |
| 44 | 5.33 | F 75% | 0.99 | 1.15 | 0.94 | 1.03 |
| 45 | 5.40 | F 71% | 0.80 | 0.41 | 0.61 | 0.60 |
| 46 | 5.57 | F 80% | −0.11 | 0.36 | 0.15 | 0.13 |
| 47 | 5.72 | F 84% | 1.86 | 0.77 | 0.61 | 1.08 |
| 48 | 5.84 | F 71% | 1.49 | 0.54 | 0.97 | 1.00 |
| 49 | 6.01 | F 56% | 0.31 | 0.50 | 0.86 | 0.56 |
| 50 | 6.06 | F 85% | 0.48 | 0.97 | 0.79 | 0.74 |
| 51 | 6.20 | F 67% | 0.47 | 0.31 | 0.39 | 0.39 |
| 52 | 6.29 | F 91% | 0.61 | 0.81 | 1.02 | 0.81 |
| 53 | 6.40 | F 80% | 1.18 | 0.46 | 0.78 | 0.81 |
| 54 | 6.81 | F 86% | 0.86 | 0.97 | 1.17 | 1.00 |
| 55 | 7.17 | F 83% | 0.82 | 0.54 | 0.73 | 0.70 |
| 56 | 7.43 | F 92% | 0.58 | 0.79 | 1.24 | 0.87 |
| 57 | 7.67 | F 76% | 1.65 | 0.49 | 0.55 | 0.90 |
| 58 | 7.85 | F 84% | 0.75 | 0.57 | 0.98 | 0.77 |
| 59 | 8.03 | F 73% | 1.56 | 0.67 | 1.67 | 1.30 |
| 60 | 8.05 | F 85% | 1.15 | 1.04 | 0.97 | 1.06 |
| 61 | 8.60 | F 89% | 1.30 | 0.70 | 0.90 | 0.97 |
| 62 | 8.63 | F 80% | 1.89 | 0.53 | 0.89 | 1.10 |
| 63 | 9.12 | Zn 50% | 1.43 | 0.82 | 1.82 | 1.36 |
| 64 | 9.37 | F 92% | 0.86 | 0.79 | 0.94 | 0.86 |
| 65 | 9.69 | F 64% | 1.55 | 0.79 | 1.24 | 1.19 |
| 66 | 9.94 | F 63% | 2.40 | 0.27 | 0.72 | 1.13 |
| 67 | 10.09 | F 61% | 0.33 | 1.30 | 0.01 | 0.55 |
| 68 | 10.26 | F 87% | 0.52 | 1.08 | 0.66 | 0.75 |
| 69 | 10.40 | F 88% | 1.13 | 1.08 | 1.06 | 1.09 |
| 70 | 11.79 | F 84% | 0.23 | 0.11 | 0.39 | 0.24 |
| 71 | 12.25 | F 86% | 1.73 | 0.44 | 0.81 | 0.99 |
| 72 | 12.85 | F 86% | 2.14 | 0.93 | 1.61 | 1.56 |
| 73 | 13.00 | F 93% | 1.74 | 0.53 | 0.72 | 0.99 |
| 74 | 13.55 | F 93% | 1.28 | 0.26 | 0.48 | 0.67 |
| 75 | 13.61 | F 79% | 0.35 | 0.58 | 0.19 | 0.37 |
| 76 | 14.14 | F 100% | 1.09 | 0.14 | 0.58 | 0.60 |
| 77 | 14.66 | F 90% | 1.65 | 0.27 | 0.87 | 0.93 |
| 78 | 15.08 | F 98% | 0.85 | 0.33 | 0.66 | 0.61 |
| 79 | 15.28 | F 90% | 0.80 | 0.52 | 0.49 | 0.61 |
| 80 | 16.17 | F 90% | 1.66 | 0.00 | 0.66 | 0.78 |
| 81 | 16.41 | F 85% | 2.22 | −0.10 | 0.71 | 0.94 |
| 82 | 16.59 | F 69% | 1.70 | −0.02 | 0.21 | 0.63 |
| 83 | 17.53 | F 66% | 1.06 | 0.23 | 0.61 | 0.64 |
| 84 | 18.27 | F 71% | 0.98 | 0.22 | 0.51 | 0.57 |

Over the whole mesh, with the branches numbered by frequency at each wave vector:

| Branch | Range (THz) | Mean γ | Its standard deviation | Heat capacity at 300 K (k) | Mostly |
| --- | --- | --- | --- | --- | --- |
| 1 | 0.15 to 0.71 | 3.39 | 3.13 | 0.999 | Cs 76% |
| 2 | 0.23 to 0.91 | 1.00 | 1.01 | 0.999 | Cs 52% |
| 3 | 0.35 to 1.11 | 0.90 | 0.71 | 0.998 | Cs 46% |
| 4 | 0.79 to 1.20 | 1.09 | 0.49 | 0.998 | Cs 49% |
| 5 | 0.96 to 1.33 | 1.62 | 0.54 | 0.997 | Cs 44% |
| 6 | 1.17 to 1.44 | 1.68 | 0.34 | 0.996 | Cs 42% |
| 7 | 1.27 to 1.54 | 1.43 | 0.40 | 0.996 | Cs 44% |
| 8 | 1.38 to 1.60 | 1.69 | 0.55 | 0.995 | Cs 41% |
| 9 | 1.46 to 1.65 | 1.72 | 0.55 | 0.995 | Cs 44% |
| 10 | 1.57 to 1.76 | 1.68 | 0.50 | 0.994 | Cs 48% |
| 11 | 1.64 to 1.81 | 1.59 | 0.46 | 0.994 | Cs 52% |
| 12 | 1.72 to 1.87 | 1.40 | 0.25 | 0.993 | Cs 49% |
| 13 | 1.83 to 1.94 | 1.53 | 0.37 | 0.992 | Cs 54% |
| 14 | 1.89 to 2.01 | 1.59 | 0.34 | 0.992 | Cs 51% |
| 15 | 1.95 to 2.08 | 1.54 | 0.35 | 0.991 | Cs 46% |
| 16 | 1.99 to 2.13 | 1.58 | 0.33 | 0.991 | Cs 49% |
| 17 | 2.06 to 2.19 | 1.77 | 0.36 | 0.990 | Cs 47% |
| 18 | 2.11 to 2.25 | 1.74 | 0.25 | 0.990 | Cs 45% |
| 19 | 2.19 to 2.33 | 1.62 | 0.31 | 0.989 | Cs 40% |
| 20 | 2.24 to 2.48 | 1.63 | 0.33 | 0.988 | Cs 33% |
| 21 | 2.34 to 2.58 | 1.53 | 0.23 | 0.988 | Cu 37% |
| 22 | 2.42 to 2.72 | 1.44 | 0.26 | 0.986 | Cu 34% |
| 23 | 2.47 to 2.88 | 1.49 | 0.22 | 0.985 | Cu 33% |
| 24 | 2.55 to 2.90 | 1.57 | 0.23 | 0.984 | F 35% |
| 25 | 2.70 to 3.06 | 1.54 | 0.23 | 0.983 | F 39% |
| 26 | 2.79 to 3.15 | 1.44 | 0.32 | 0.982 | F 42% |
| 27 | 2.93 to 3.23 | 1.12 | 0.27 | 0.980 | F 42% |
| 28 | 2.97 to 3.34 | 1.13 | 0.23 | 0.979 | F 43% |
| 29 | 3.17 to 3.48 | 1.07 | 0.19 | 0.977 | F 50% |
| 30 | 3.26 to 3.57 | 1.18 | 0.23 | 0.975 | F 48% |
| 31 | 3.45 to 3.70 | 1.14 | 0.20 | 0.973 | F 42% |
| 32 | 3.57 to 3.79 | 1.22 | 0.28 | 0.972 | F 45% |
| 33 | 3.68 to 3.89 | 1.04 | 0.22 | 0.970 | F 47% |
| 34 | 3.75 to 3.99 | 0.93 | 0.17 | 0.968 | F 49% |
| 35 | 3.89 to 4.11 | 0.96 | 0.16 | 0.967 | F 51% |
| 36 | 4.06 to 4.30 | 0.86 | 0.14 | 0.964 | F 56% |
| 37 | 4.19 to 4.37 | 0.90 | 0.16 | 0.962 | F 55% |
| 38 | 4.28 to 4.50 | 0.82 | 0.18 | 0.960 | F 57% |
| 39 | 4.43 to 4.70 | 0.71 | 0.18 | 0.957 | F 57% |
| 40 | 4.50 to 4.80 | 0.72 | 0.17 | 0.955 | F 61% |
| 41 | 4.81 to 4.97 | 0.60 | 0.14 | 0.951 | F 71% |
| 42 | 4.91 to 5.12 | 0.69 | 0.15 | 0.948 | F 72% |
| 43 | 5.01 to 5.22 | 0.72 | 0.19 | 0.946 | F 72% |
| 44 | 5.18 to 5.42 | 0.61 | 0.14 | 0.942 | F 74% |
| 45 | 5.28 to 5.55 | 0.52 | 0.12 | 0.939 | F 72% |
| 46 | 5.33 to 5.67 | 0.51 | 0.11 | 0.937 | F 70% |
| 47 | 5.62 to 5.85 | 0.65 | 0.15 | 0.933 | F 71% |
| 48 | 5.76 to 5.99 | 0.70 | 0.14 | 0.929 | F 74% |
| 49 | 5.92 to 6.25 | 0.71 | 0.13 | 0.925 | F 74% |
| 50 | 6.04 to 6.37 | 0.73 | 0.08 | 0.922 | F 75% |
| 51 | 6.18 to 6.64 | 0.68 | 0.13 | 0.917 | F 77% |
| 52 | 6.30 to 6.72 | 0.78 | 0.10 | 0.913 | F 76% |
| 53 | 6.41 to 6.99 | 0.87 | 0.15 | 0.908 | F 81% |
| 54 | 6.72 to 7.16 | 0.93 | 0.14 | 0.903 | F 82% |
| 55 | 7.02 to 7.32 | 0.82 | 0.15 | 0.897 | F 83% |
| 56 | 7.24 to 7.49 | 0.89 | 0.06 | 0.892 | F 86% |
| 57 | 7.34 to 7.77 | 0.96 | 0.10 | 0.887 | F 81% |
| 58 | 7.57 to 7.91 | 0.95 | 0.11 | 0.881 | F 86% |
| 59 | 7.62 to 8.10 | 1.11 | 0.13 | 0.876 | F 82% |
| 60 | 8.06 to 8.30 | 1.15 | 0.05 | 0.868 | F 81% |
| 61 | 8.27 to 8.63 | 1.11 | 0.08 | 0.861 | F 85% |
| 62 | 8.60 to 8.97 | 1.00 | 0.09 | 0.851 | F 82% |
| 63 | 8.98 to 9.36 | 1.04 | 0.16 | 0.839 | F 71% |
| 64 | 9.10 to 9.65 | 1.07 | 0.11 | 0.831 | F 71% |
| 65 | 9.56 to 9.76 | 1.14 | 0.06 | 0.824 | F 73% |
| 66 | 9.66 to 9.98 | 1.00 | 0.10 | 0.818 | F 72% |
| 67 | 9.89 to 10.11 | 0.72 | 0.16 | 0.811 | F 67% |
| 68 | 10.13 to 10.60 | 0.84 | 0.08 | 0.800 | F 84% |
| 69 | 10.44 to 11.35 | 0.91 | 0.09 | 0.781 | F 83% |
| 70 | 11.46 to 11.87 | 0.48 | 0.18 | 0.752 | F 84% |
| 71 | 12.26 to 12.91 | 1.13 | 0.18 | 0.718 | F 86% |
| 72 | 12.66 to 13.22 | 1.18 | 0.21 | 0.708 | F 87% |
| 73 | 13.02 to 13.58 | 0.87 | 0.18 | 0.696 | F 87% |
| 74 | 13.30 to 13.62 | 0.55 | 0.14 | 0.687 | F 82% |
| 75 | 13.62 to 13.98 | 0.75 | 0.09 | 0.677 | F 94% |
| 76 | 13.90 to 14.43 | 0.71 | 0.07 | 0.662 | F 95% |
| 77 | 14.36 to 15.04 | 0.73 | 0.09 | 0.644 | F 94% |
| 78 | 14.73 to 15.34 | 0.61 | 0.05 | 0.630 | F 95% |
| 79 | 15.10 to 15.56 | 0.64 | 0.04 | 0.623 | F 92% |
| 80 | 15.17 to 16.15 | 0.70 | 0.06 | 0.609 | F 89% |
| 81 | 16.38 to 16.66 | 0.88 | 0.08 | 0.576 | F 76% |
| 82 | 16.57 to 17.30 | 0.67 | 0.03 | 0.564 | F 74% |
| 83 | 17.53 to 18.10 | 0.62 | 0.01 | 0.531 | F 69% |
| 84 | 18.00 to 18.91 | 0.58 | 0.01 | 0.509 | F 71% |

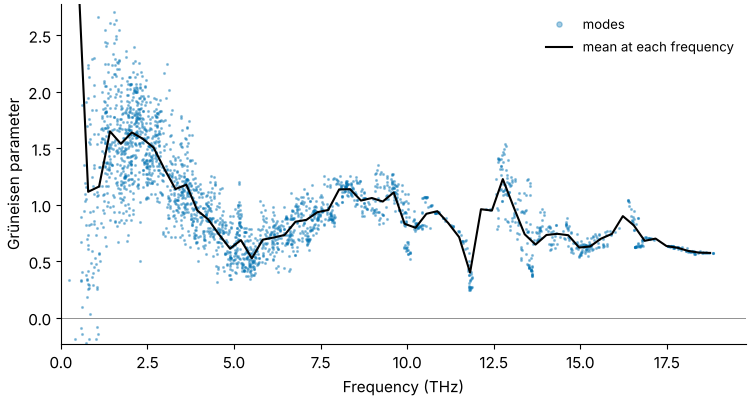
The volume Grüneisen parameters of 2,500 modes of S41 picked at random from the mesh, of which 27 lie outside the plot. A positive one softens as the crystal swells. Modes with a negative one hold 0.5% of the heat capacity at 300 K.

#### Expansion to first order

Warming at a fixed cell builds up a thermal pressure, positive in compression, whose slope with temperature is Σ c·γᵢ/V over the modes, where c is a mode's heat capacity. Letting the cell yield turns that into α = S·Σ c·γ/V. At 300 K, Cv = 2.6664 k per atom and V = 17.056 Å³ per atom, so Cv/V = 2.1584 MPa/K.

| Direction | γ, weighted by heat capacity | Thermal pressure's slope (MPa/K) | α (10⁻⁶/K) |
| --- | --- | --- | --- |
| xx | 1.119 | 2.415 | 2.29 |
| yy | 1.135 | 2.450 | 60.94 |
| zz | 1.076 | 2.323 | 12.63 |
| yz | 0.000 | 0.000 | 0.00 |
| xz | −0.316 | −0.683 | −20.30 |
| xy | 0.000 | 0.000 | 0.00 |

The first three add up to a volume coefficient of 75.9×10⁻⁶/K, and the shears are engineering strains. The tensor's principal values are −3.9, 18.9, 60.9×10⁻⁶/K. Zero-point motion alone swells the static cell by 0.87% in volume. The heat capacity at constant pressure adds T·V·α·C·α, which is 0.0734 k per atom at 300 K.

| T (K) | γ = αBV/Cv | α along a (10⁻⁶/K) | along b | along c | α volume | Volume over the static one (%) | Cp (J/(K mol of atoms)) |
| --- | --- | --- | --- | --- | --- | --- | --- |
| 30 | 1.469 | −5.30 | 29.15 | −0.75 | 22.20 | 0.894 | 4.405 |
| 40 | 1.416 | −5.41 | 36.10 | 0.87 | 30.65 | 0.920 | 6.316 |
| 50 | 1.359 | −5.23 | 40.94 | 2.50 | 37.31 | 0.954 | 8.019 |
| 75 | 1.248 | −4.33 | 48.33 | 5.86 | 49.03 | 1.063 | 11.499 |
| 100 | 1.177 | −3.24 | 52.58 | 8.19 | 56.74 | 1.196 | 14.139 |
| 125 | 1.128 | −2.17 | 55.29 | 9.79 | 62.15 | 1.345 | 16.194 |
| 150 | 1.092 | −1.19 | 57.09 | 10.90 | 66.05 | 1.506 | 17.822 |
| 200 | 1.044 | 0.39 | 59.21 | 12.26 | 71.10 | 1.850 | 20.172 |
| 250 | 1.014 | 1.51 | 60.31 | 13.00 | 74.04 | 2.213 | 21.720 |
| 300 | 0.995 | 2.28 | 60.94 | 13.45 | 75.87 | 2.588 | 22.780 |
| 350 | 0.983 | 2.83 | 61.33 | 13.73 | 77.06 | 2.971 | 23.540 |
| 400 | 0.974 | 3.21 | 61.58 | 13.92 | 77.88 | 3.358 | 24.110 |
| 450 | 0.968 | 3.50 | 61.75 | 14.06 | 78.47 | 3.749 | 24.556 |
| 500 | 0.963 | 3.71 | 61.88 | 14.15 | 78.90 | 4.143 | 24.919 |

Under 30 K the mesh is too coarse for the few modes that count. By 600 K the strain from warming has passed 1.7% in the mean or 3% in one direction, and a theory of first order gives no value.

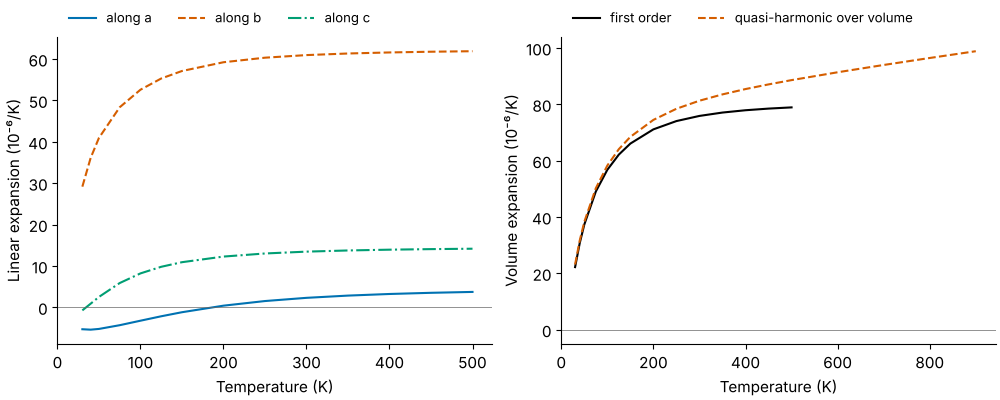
The coefficients of thermal expansion of S41, along the conventional cell's axes to first order (left) and of its volume (right). The first-order curves end before the strain from warming passes 1.7% in the mean or 3% in one direction. The quasi-harmonic curve ends where its least free energy leaves the volumes in the fit, or at 1,000 K.

#### The quasi-harmonic approximation over volume

At each of these volumes the cell's shape and the atoms were relaxed in the static potential, and the phonons were calculated again. Energies are in meV per atom, the static one being measured from the static minimum.

| Change (%) | Volume (Å³/atom) | Static energy | Static pressure (GPa) | Lowest mode (THz) | Mean (THz) | Phonons' free energy at 0 K | 300 K | 600 K | 900 K | In the fit |
| --- | --- | --- | --- | --- | --- | --- | --- | --- | --- | --- |
| −3.5 | 16.459 | 1.99 | 1.110 | 0.16 | 6.573 | 40.77 | −13.92 | −143.18 | −311.34 | yes |
| −2.0 | 16.715 | 0.63 | 0.604 | 0.15 | 6.503 | 40.34 | −15.15 | −145.52 | −314.81 | yes |
| −1.0 | 16.885 | 0.15 | 0.293 | 0.15 | 6.458 | 40.06 | −15.97 | −147.06 | −317.11 | yes |
| 0.0 | 17.056 | 0.00 | 0.000 | 0.15 | 6.415 | 39.80 | −16.75 | −148.57 | −319.35 | yes |
| 1.0 | 17.226 | 0.15 | −0.274 | 0.15 | 6.374 | 39.54 | −17.53 | −150.04 | −321.54 | yes |
| 2.0 | 17.397 | 0.58 | −0.532 | 0.15 | 6.334 | 39.29 | −18.28 | −151.49 | −323.68 | yes |
| 3.5 | 17.653 | 1.72 | −0.889 | 0.15 | 6.277 | 38.94 | −19.38 | −153.58 | −326.80 | yes |
| 5.0 | 17.909 | 3.40 | −1.215 | 0.15 | 6.224 | 38.61 | −20.36 | −155.45 | −329.57 | yes |
| 7.0 | 18.250 | 6.41 | −1.597 | 0.14 | 6.151 | 38.16 | −21.96 | −158.54 | −334.18 | yes |
| 9.5 | 18.676 | 11.20 | −1.995 | 0.14 | 6.074 | 37.68 | −23.61 | −161.71 | −338.90 | yes |

The static energy is fitted by a third-order Birch–Murnaghan curve, which gives the calculated pressures within 0.02 GPa, and the phonons' free energy by a parabola, which misses it at 300 K by at most 0.119 meV per atom. Their sum F is least at the equilibrium volume. There B = V·∂²F/∂V², α = (∂s/∂V)/B with s the entropy, and Cp = Cv + T·V·B·α².

| T (K) | Volume (Å³/atom) | B (GPa) | α volume (10⁻⁶/K) | The same to first order | Cp (J/(K mol of atoms)) |
| --- | --- | --- | --- | --- | --- |
| 0 | 17.2029 | 27.8 | 0.0 | 0.0 | 0.000 |
| 50 | 17.2184 | 27.6 | 38.3 | 37.3 | 8.086 |
| 75 | 17.2378 | 27.4 | 50.2 | 49.0 | 11.563 |
| 100 | 17.2611 | 27.2 | 58.3 | 56.7 | 14.200 |
| 125 | 17.2877 | 27.0 | 64.1 | 62.1 | 16.249 |
| 150 | 17.3165 | 26.8 | 68.4 | 66.0 | 17.869 |
| 200 | 17.3786 | 26.4 | 74.5 | 71.1 | 20.199 |
| 250 | 17.4451 | 25.9 | 78.4 | 74.0 | 21.726 |
| 300 | 17.5149 | 25.5 | 81.3 | 75.9 | 22.768 |
| 350 | 17.5870 | 25.1 | 83.5 | 77.1 | 23.512 |
| 400 | 17.6618 | 24.6 | 85.4 | 77.9 | 24.069 |
| 450 | 17.7378 | 24.2 | 87.1 | 78.5 | 24.505 |
| 500 | 17.8159 | 23.7 | 88.6 | 78.9 | 24.860 |
| 600 | 17.9772 | 22.9 | 91.4 | none | 25.422 |
| 700 | 18.1446 | 22.1 | 94.0 | none | 25.869 |
| 800 | 18.3181 | 21.2 | 96.4 | none | 26.255 |
| 900 | 18.4977 | 20.5 | 98.8 | none | 26.607 |

By 1000 K the least free energy has left the volumes in the fit, and no value is given.

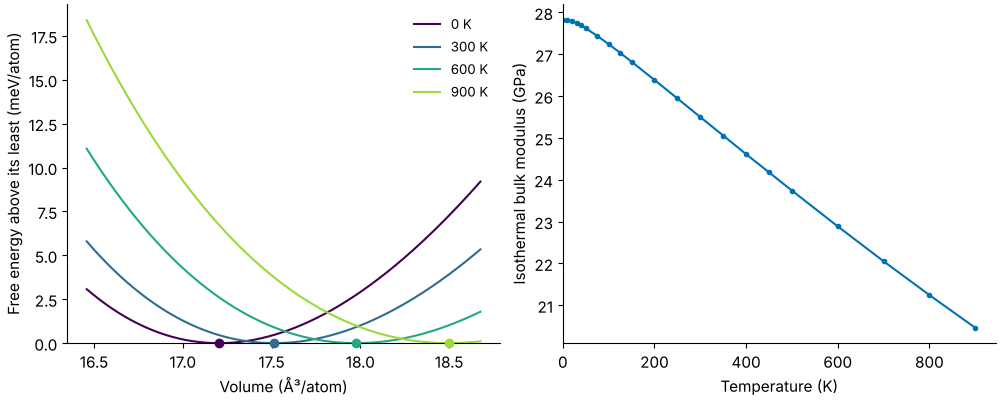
The fitted quasi-harmonic free energy of S41 against volume, each curve measured from its own lowest value, with a dot on each minimum that lies inside the range (left). The bulk modulus is the curvature at the minimum (right).

#### Error bars

The first-order calculation was repeated with a supercell of 168 atoms, a mesh of 8×6×4 and strains of ±1.0%. Its lowest mode is 0.05i THz. At 300 K the two runs give the following.

| Run | α along a (10⁻⁶/K) | along b | along c | α volume | γ = αBV/Cv | Static B (GPa) | Cp (J/(K mol of atoms)) | Entropy (J/(K mol of atoms)) |
| --- | --- | --- | --- | --- | --- | --- | --- | --- |
| Main | 2.28 | 60.94 | 13.45 | 75.87 | 1.00 | 28.32 | 22.78 | 33.49 |
| Repeated | −2.14 | 67.25 | 12.57 | 76.66 | 1.01 | 28.36 | 22.82 | 33.55 |

The fit over volume was repeated without an outer volume.

| Fit | B (GPa) | α volume (10⁻⁶/K) |
| --- | --- | --- |
| All volumes | 25.50 | 81.27 |
| Without the smallest | 25.41 | 81.24 |
| Without the largest | 25.58 | 81.01 |

The potential was tested against r²SCAN+rVV10 in a cell of 28 atoms of S41, at rest and with every atom moved at random by about 0.06 Å along each axis, one way and then the opposite way. The part of the forces that changes sign is harmonic, and the part that keeps its sign is anharmonic.

| Part | DFT's rms force (eV/Å) | The potential's over DFT's, by least squares | Rms miss |
| --- | --- | --- | --- |
| Harmonic | 0.8239 | 1.01 | 3% |
| Anharmonic | 0.1923 | 1.01 | 2% |

Scaling each set of constants to match DFT gives a further row. The expansion goes as the cubic constants over the square of the harmonic ones, γ as their plain ratio, B as the harmonic ones, and the entropy as −1.5R times their logarithm.

| Value | Source | Arithmetic | Change |
| --- | --- | --- | --- |
| Volume expansion, first order (10⁻⁶/K) | supercell, mesh and strain | 76.66 − 75.87 | 0.79 |
| Volume expansion, first order (10⁻⁶/K) | the two theories | 81.27 − 75.87 | 5.40 |
| Volume expansion, first order (10⁻⁶/K) | the potential against DFT | 75.87 × (1.01²/1.01 − 1) | 0.76 |
| Volume expansion, quasi-harmonic over volume (10⁻⁶/K) | the two theories | 75.87 − 81.27 | −5.40 |
| Volume expansion, quasi-harmonic over volume (10⁻⁶/K) | the fit's range | 81.01 − 81.27 | −0.26 |
| Volume expansion, quasi-harmonic over volume (10⁻⁶/K) | the potential against DFT | 81.27 × (1.01²/1.01 − 1) | 0.81 |
| Grüneisen parameter, αBV/Cv | supercell, mesh and strain | 1.01 − 1.00 | 0.01 |
| Grüneisen parameter, αBV/Cv | the two theories | 5.40 × 0.0131, which is BV/Cv in 10⁶ K | 0.07 |
| Grüneisen parameter, αBV/Cv | the potential against DFT | 1.00 × (1.01/1.01 − 1) | 0.00 |
| Cp (J/(K mol of atoms)) | supercell, mesh and strain | 22.82 − 22.78 | 0.04 |
| Cp (J/(K mol of atoms)) | the expansion's bar | 2 × 5.51/83.72 × 0.61, which is Cp − Cv; 83.72 is the sum of the principal expansions without their signs | 0.08 |
| Vibrational entropy (J/(K mol of atoms)) | supercell, mesh and strain | 33.55 − 33.49 | 0.06 |
| Vibrational entropy (J/(K mol of atoms)) | the potential against DFT | 1.5R × ln 1.01 | 0.12 |
| Static bulk modulus (GPa) | supercell, mesh and strain | 28.36 − 28.32 | 0.04 |
| Static bulk modulus (GPa) | the potential against DFT | 28.32 × (1/1.01 − 1) | −0.28 |
| Bulk modulus, quasi-harmonic over volume (GPa) | the fit's range | 25.41 − 25.50 | −0.09 |
| Bulk modulus, quasi-harmonic over volume (GPa) | the potential against DFT | 25.50 × (1/1.01 − 1) | −0.25 |

A value's bar is the root of the sum of the squares of its changes, and at least one in the last place that is printed.

### The polymorph's values

| At 300 K | Value | Error bar | The bar covers |
| --- | --- | --- | --- |
| Volume expansion, first order (10⁻⁶/K) | 75.9 | ±5.5 | supercell, mesh and strain; the two theories; the potential against DFT |
| Volume expansion, quasi-harmonic over volume (10⁻⁶/K) | 81.3 | ±5.5 | the two theories; the fit's range; the potential against DFT |
| Grüneisen parameter, αBV/Cv | 1.00 | ±0.07 | supercell, mesh and strain; the two theories; the potential against DFT |
| Cp (J/(K mol of atoms)) | 22.78 | ±0.09 | supercell, mesh and strain; the expansion's bar |
| Vibrational entropy (J/(K mol of atoms)) | 33.49 | ±0.13 | supercell, mesh and strain; the potential against DFT |
| Static bulk modulus (GPa) | 28.3 | ±0.3 | supercell, mesh and strain; the potential against DFT |
| Bulk modulus, quasi-harmonic over volume (GPa) | 25.5 | ±0.3 | the fit's range; the potential against DFT |
| Cp (J/(g K)) | 0.472 | ±0.002 | supercell, mesh and strain; the expansion's bar |
| Debye temperature of the hot limit, from the mean square frequency (K) | 494 | not calculated | nothing |

The linear expansion of S41 at 300 K, to first order and in 10⁻⁶/K, is:

| Run | Along a | Along b | Along c | Least principal value | Middle | Greatest |
| --- | --- | --- | --- | --- | --- | --- |
| Main | 2.3 | 60.9 | 13.4 | −3.9 | 18.9 | 60.9 |
| Repeated with other settings | −2.1 | 67.3 | 12.6 | −9.9 | 19.3 | 67.3 |

As a test, six supercells were drawn from the harmonic phonons' own distribution of displacements, with zero-point motion. This is the rms force that the harmonic constants miss in them, as a share of the whole, at the first of 100, 300 and 600 K where it passes 40%. A large share need not shift an element's mean frequency much.

| T (K) | All atoms of S41 | F | Cu | Zn | Cs |
| --- | --- | --- | --- | --- | --- |
| 300 | 41% | 42% | 38% | 37% | 59% |

No bar covers anharmonicity beyond the quasi-harmonic level or the functional's error. The test against DFT enters only as overall ratios of the forces in a fixed cell, and strains nothing, so the potential's error can be far over these bars, most of all in the bulk modulus. In S41 41% of the rms force at 300 K isn't harmonic, so its values at that temperature and above are rough. No separate long-range electric term is added to the phonons, so the splitting of longitudinal from transverse optical modes is missing at Γ and rough near it. Values above room temperature assume that the phase survives.

## Inelastic neutron scattering of polymorph S41

The phonons here are calculated in the learned interatomic potential that was used for the structure search.

A neutron that creates a phonon loses that phonon's energy, so the scattering at each momentum transfer Q maps the spectrum. For one mode of angular frequency ω and eigenvector e, the strength is |Σ b·exp(−Q·U·Q/2)·(Q·e)/√m|²·(n + 1)·ħ/(2ω). Σ runs over the primitive cell's N atoms, b is the natural element's coherent scattering length in pymatgen's table, U the atom's mean square displacement, m its mass and n the mode's occupation. The dynamical matrix is taken at Q with the atoms' positions in its phases, so e already holds the phase factor through which the atoms interfere. S(Q, E) is the sum of the strengths in an energy bin, averaged over the directions of Q, and divided by N and by the bin's width. Modes under 0.1 THz are left out.

### Polymorph S41

The phonons are the learned potential's, from a supercell of 336 atoms. In each of 40 shells of Q, 0.25 1/Å thick, 100 vectors were drawn at random. The table gives S(Q, E) in thousandths of fm² per meV and atom, averaged over ranges of Q in 1/Å. Empty rows are skipped. Below the optical modes the scattering comes from few of the vectors, and is the least sure. Warming fills the low modes, but its thermal factor also weakens every one-phonon line, so the warm spectrum can lie under the cold one at high energies.

| Energy (meV) | 20 K, Q 0 to 2 | 20 K, Q 2 to 4 | 20 K, Q 4 to 6 | 20 K, Q 6 to 8 | 20 K, Q 8 to 10 | 300 K, Q 2 to 10 |
| --- | --- | --- | --- | --- | --- | --- |
| 0.0 to 2.0 | 2.6 | 28.0 | 104.0 | 128.7 | 136.3 | 318.3 |
| 2.0 to 4.1 | 6.0 | 68.7 | 152.4 | 274.2 | 368.2 | 504.2 |
| 4.1 to 6.1 | 8.5 | 72.8 | 181.8 | 352.8 | 443.1 | 448.0 |
| 6.1 to 8.1 | 9.2 | 69.0 | 182.6 | 332.5 | 443.9 | 334.4 |
| 8.1 to 10.2 | 9.0 | 61.0 | 161.3 | 278.9 | 391.4 | 252.5 |
| 10.2 to 12.2 | 4.8 | 41.0 | 110.5 | 192.0 | 256.7 | 152.7 |
| 12.2 to 14.2 | 3.7 | 34.8 | 88.2 | 158.1 | 210.5 | 111.3 |
| 14.2 to 16.3 | 4.4 | 35.5 | 90.9 | 169.1 | 216.5 | 108.2 |
| 16.3 to 18.3 | 3.1 | 29.0 | 70.1 | 126.7 | 163.6 | 74.8 |
| 18.3 to 20.3 | 2.4 | 22.1 | 50.8 | 97.7 | 129.4 | 50.5 |
| 20.3 to 22.4 | 2.4 | 23.4 | 56.7 | 102.4 | 136.5 | 48.9 |
| 22.4 to 24.4 | 2.1 | 22.5 | 49.9 | 90.3 | 120.3 | 41.4 |
| 24.4 to 26.4 | 1.9 | 17.3 | 38.5 | 71.0 | 96.0 | 31.8 |
| 26.4 to 28.5 | 2.1 | 17.8 | 37.6 | 70.0 | 88.7 | 29.4 |
| 28.5 to 30.5 | 2.0 | 12.0 | 31.1 | 53.5 | 74.4 | 22.7 |
| 30.5 to 32.5 | 2.2 | 13.5 | 35.5 | 59.4 | 84.3 | 25.7 |
| 32.5 to 34.6 | 1.2 | 9.6 | 23.6 | 39.3 | 59.1 | 18.9 |
| 34.6 to 36.6 | 1.4 | 7.5 | 18.3 | 31.3 | 45.9 | 13.6 |
| 36.6 to 38.6 | 1.0 | 5.7 | 14.5 | 21.5 | 34.3 | 9.7 |
| 38.6 to 40.7 | 1.8 | 8.4 | 23.1 | 36.1 | 54.2 | 16.2 |
| 40.7 to 42.7 | 1.5 | 7.0 | 17.6 | 28.1 | 46.5 | 14.0 |
| 42.7 to 44.7 | 0.6 | 3.5 | 8.4 | 12.3 | 20.7 | 6.3 |
| 44.7 to 46.8 | 0.2 | 1.5 | 5.3 | 8.7 | 12.1 | 3.8 |
| 46.8 to 48.8 | 0.3 | 2.4 | 6.9 | 10.9 | 15.8 | 5.2 |
| 48.8 to 50.8 | 0.2 | 1.2 | 3.0 | 4.8 | 7.6 | 2.4 |
| 50.8 to 52.9 | 0.4 | 2.8 | 7.8 | 11.0 | 18.0 | 5.2 |
| 52.9 to 54.9 | 0.9 | 4.2 | 14.0 | 21.2 | 31.3 | 9.0 |
| 54.9 to 56.9 | 1.0 | 5.2 | 14.3 | 23.0 | 35.5 | 9.7 |
| 56.9 to 59.0 | 0.7 | 3.6 | 10.3 | 17.2 | 24.9 | 6.6 |
| 59.0 to 61.0 | 0.6 | 3.5 | 7.3 | 12.3 | 19.9 | 5.2 |
| 61.0 to 63.0 | 1.2 | 4.4 | 11.6 | 21.8 | 30.3 | 8.3 |
| 63.0 to 65.1 | 0.7 | 3.4 | 8.5 | 13.8 | 19.9 | 5.6 |
| 65.1 to 67.1 | 0.2 | 1.1 | 2.2 | 3.4 | 6.0 | 1.5 |
| 67.1 to 69.1 | 0.6 | 3.4 | 8.2 | 11.9 | 20.8 | 4.9 |
| 69.1 to 71.2 | 0.3 | 1.6 | 3.8 | 6.3 | 8.6 | 2.3 |
| 71.2 to 73.2 | 0.3 | 1.4 | 2.7 | 3.9 | 6.3 | 1.6 |
| 73.2 to 75.2 | 0.4 | 1.9 | 4.4 | 7.2 | 10.9 | 2.7 |
| 75.2 to 77.3 | 0.4 | 1.6 | 3.4 | 6.6 | 8.3 | 2.2 |
| 77.3 to 79.3 | 0.1 | 0.3 | 0.6 | 0.9 | 2.1 | 0.4 |

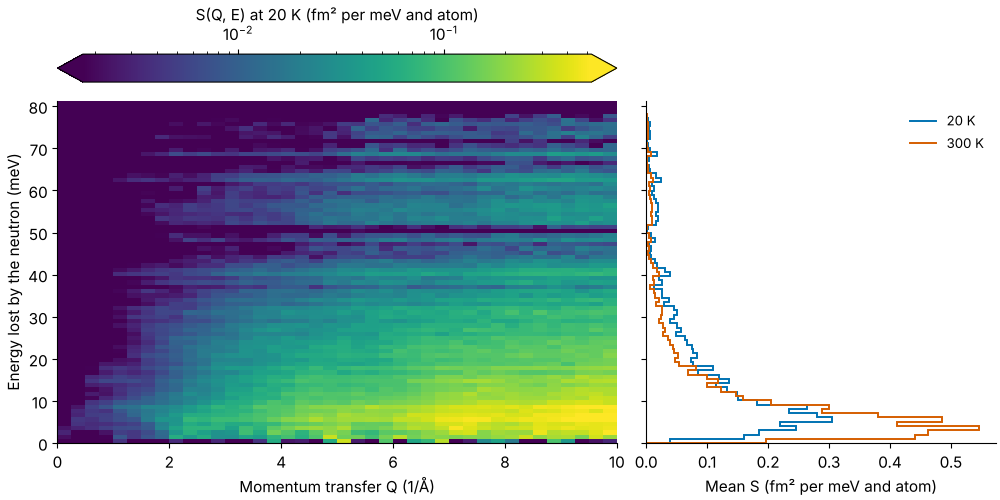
The coherent one-phonon scattering by a powder of S41 at 20 K (left, on a logarithmic scale), and its mean over Q from 2 to 10 1/Å at two temperatures (right). The speckle comes from sampling 100 vectors in each shell of Q.

These are the peaks of the mean spectrum at 20 K. A peak is a bin, 1.02 meV wide, that stands over three combined standard errors above the dip between it and any higher one. The search starts after the first bin that lies wholly above 0.1 THz, and at most the ten highest are listed.

| Energy (meV) | THz | S (fm² per meV and atom) | Standard error of S over ten batches of directions |
| --- | --- | --- | --- |
| 3.6 | 0.86 | 0.2461 | ±0.0042 |
| 5.6 | 1.35 | 0.3051 | ±0.0034 |
| 8.6 | 2.09 | 0.2639 | ±0.0036 |
| 14.7 | 3.56 | 0.1363 | ±0.0027 |
| 17.8 | 4.30 | 0.1096 | ±0.0031 |
| 20.8 | 5.04 | 0.0825 | ±0.0012 |
| 26.9 | 6.51 | 0.0563 | ±0.0013 |
| 31.0 | 7.50 | 0.0507 | ±0.0009 |
| 34.1 | 8.23 | 0.0371 | ±0.0005 |
| 40.1 | 9.71 | 0.0393 | ±0.0011 |

### Limits

As a test, six supercells were drawn from the harmonic phonons' own distribution of displacements, with zero-point motion. This is the rms force that the harmonic constants miss in them, as a share of the whole, at the first of 100, 300 and 600 K where it passes 40%. A large share need not shift an element's mean frequency much.

| T (K) | All atoms of S41 | F | Cu | Zn | Cs |
| --- | --- | --- | --- | --- | --- |
| 300 | 41% | 42% | 38% | 37% | 59% |

The bars cover the sampling alone. Incoherent scattering, absorption, scattering by several phonons and the modes' widths are left out, as is which Q and E an instrument can reach. In S41 41% of the rms force at 300 K isn't harmonic, so its values at that temperature and above are rough. No separate long-range electric term is added to the phonons, so the splitting of longitudinal from transverse optical modes is missing at Γ and rough near it.

## Powder patterns and thermal motion of polymorph S41

DFT here is VASP in r²SCAN+rVV10.

The phonons here are calculated in the learned interatomic potential that was used for the structure search.

A powder pattern is how a laboratory would recognise the phase. The lines' places follow from the cell by Bragg's law, λ = 2d sin θ, and their strengths from the structure factor F = Σ f·exp(−2π² g·U·g)·exp(2πi g·r), summed over the atoms. Here g is the reciprocal vector of length 1/d, r an atom's place, U its tensor of mean square displacements, and f its scattering strength. For X-rays f starts at the atomic number and falls with sin θ/λ, and for neutrons it's a fixed length, which doesn't grow with the atomic number. Both come from standard tables for neutral, natural atoms. The wavelength is set to λ = 1.5406 Å (copper Kα₁) throughout.

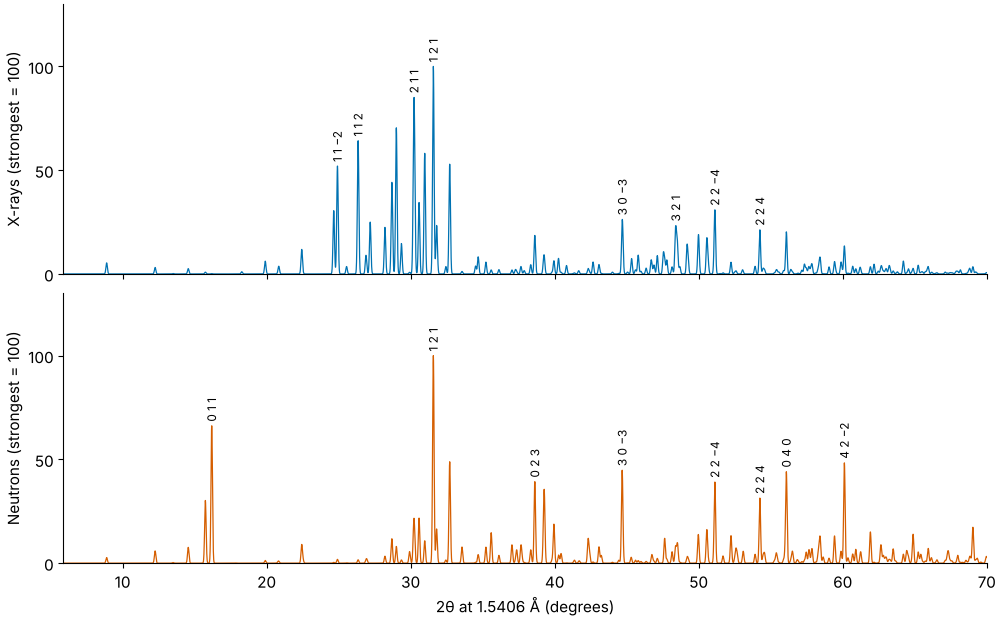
The calculated powder pattern of S41, for X-rays (top) and neutrons (bottom). Lines are given a full width of 0.12°, and some strong peaks are labelled, in the conventional cell of S41, by the reflection that adds the most at their top.

### Polymorph S41

DFT's static cell, in Pm, has a = 7.222, b = 6.431 and c = 9.922 Å, with α = 90.0°, β = 94.3° and γ = 90.0°. The thermal strain comes from the learned potential's phonons in twelve strained cells. To first order it is the elastic compliance times Σ E·γ/V, where E is a mode's energy with its zero-point part, γ its Grüneisen tensor and V the volume. At 300 K that gives 0.23%, 1.92% and 0.47% along a, b and c. The cell then has a = 7.239, b = 6.554 and c = 9.970 Å, with α = 90.0°, β = 94.7° and γ = 90.0°, which is 2.6% larger in volume. The fractional coordinates are left as DFT's.

#### Thermal motion

An atom of mass m has U = Σ E·e·e*/(m·ω²), averaged over the mesh's wave vectors and summed over the branches, where E is a mode's energy with its zero-point part and e the atom's part of its eigenvector. These come from the learned potential's harmonic phonons, on a mesh of 10×10×6. A finite mesh misses a little of the longest waves' motion. At 300 K the distinct sites have the following, in Å², with B = 8π²U for the mean.

| Element and Wyckoff letter | x | y | z | Least U | Middle | Greatest | Mean U | B |
| --- | --- | --- | --- | --- | --- | --- | --- | --- |
| F b | 0.0691 | 0.5000 | 0.3736 | 0.0135 | 0.0216 | 0.0448 | 0.0266 | 2.10 |
| F c | 0.7264 | 0.7225 | 0.4288 | 0.0114 | 0.0313 | 0.0511 | 0.0312 | 2.47 |
| F b | 0.5158 | 0.5000 | 0.2202 | 0.0124 | 0.0322 | 0.1079 | 0.0508 | 4.01 |
| F a | 0.4922 | 0.0000 | 0.7993 | 0.0101 | 0.0275 | 0.0758 | 0.0378 | 2.98 |
| F c | 0.8493 | 0.2736 | 0.1668 | 0.0125 | 0.0220 | 0.0411 | 0.0252 | 1.99 |
| F c | 0.1800 | 0.7746 | 0.8634 | 0.0121 | 0.0183 | 0.0395 | 0.0233 | 1.84 |
| F c | 0.8041 | 0.2374 | 0.8859 | 0.0157 | 0.0281 | 0.0498 | 0.0312 | 2.46 |
| F a | 0.1306 | 0.0000 | 0.0982 | 0.0163 | 0.0169 | 0.0209 | 0.0180 | 1.42 |
| F c | 0.2953 | 0.7778 | 0.5953 | 0.0118 | 0.0276 | 0.0485 | 0.0293 | 2.31 |
| F b | 0.1535 | 0.5000 | 0.0755 | 0.0141 | 0.0188 | 0.0202 | 0.0177 | 1.40 |
| F a | 0.9548 | 0.0000 | 0.6543 | 0.0113 | 0.0165 | 0.0437 | 0.0239 | 1.88 |
| Cu c | 0.5157 | 0.7680 | 0.5159 | 0.0109 | 0.0291 | 0.0446 | 0.0282 | 2.22 |
| Cu b | 0.3027 | 0.5000 | 0.3101 | 0.0126 | 0.0262 | 0.0358 | 0.0249 | 1.96 |
| Cu a | 0.7181 | 0.0000 | 0.7210 | 0.0108 | 0.0198 | 0.0275 | 0.0194 | 1.53 |
| Zn c | 0.0139 | 0.7497 | 0.0140 | 0.0113 | 0.0142 | 0.0164 | 0.0140 | 1.10 |
| Zn a | 0.2233 | 0.0000 | 0.7338 | 0.0083 | 0.0138 | 0.0175 | 0.0132 | 1.04 |
| Zn b | 0.7899 | 0.5000 | 0.2905 | 0.0085 | 0.0185 | 0.0196 | 0.0155 | 1.23 |
| Cs b | 0.9653 | 0.5000 | 0.6591 | 0.0175 | 0.0217 | 0.0222 | 0.0205 | 1.62 |
| Cs a | 0.0449 | 0.0000 | 0.3781 | 0.0135 | 0.0252 | 0.0255 | 0.0214 | 1.69 |
| Cs a | 0.5368 | 0.0000 | 0.0988 | 0.0185 | 0.0337 | 0.0577 | 0.0367 | 2.89 |
| Cs b | 0.4875 | 0.5000 | 0.8651 | 0.0137 | 0.0244 | 0.1498 | 0.0626 | 4.94 |

| T (K) | Mean U of F | Mean U of Cu | Mean U of Zn | Mean U of Cs |
| --- | --- | --- | --- | --- |
| 0 | 0.0053 | 0.0032 | 0.0021 | 0.0027 |
| 100 | 0.0110 | 0.0089 | 0.0052 | 0.0120 |
| 200 | 0.0195 | 0.0169 | 0.0096 | 0.0236 |
| 300 | 0.0285 | 0.0251 | 0.0142 | 0.0353 |
| 400 | 0.0375 | 0.0334 | 0.0188 | 0.0470 |
| 600 | 0.0559 | 0.0500 | 0.0280 | 0.0704 |
| 900 | 0.0835 | 0.0749 | 0.0419 | 0.1056 |

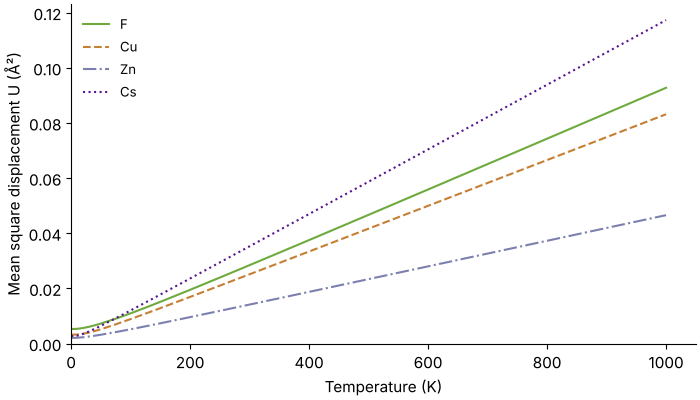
The harmonic mean square displacement along one direction in S41, averaged over directions and over each element's atoms. What remains at 0 K is zero-point motion.

#### The strongest X-ray line, worked through

For 1 2 1, d = 2.8314 Å, so 2θ = 31.57° and sin θ/λ = 0.1766 per Å. Each element's sum is over its atoms in the calculated cell of 28, and holds their phases and thermal factors.

| Element | f (electrons) | Sum, real part | Imaginary part |
| --- | --- | --- | --- |
| F | 7.11 | −6.744 | 2.365 |
| Cu | 24.39 | −3.327 | −0.594 |
| Zn | 25.13 | −0.139 | −0.129 |
| Cs | 45.48 | −2.640 | −0.164 |

Adding f times each sum gives |F| = 252.8 electrons. The line's strength is |F|² times the number of equivalent reflections, 4, times the Lorentz and polarisation factor (1 + cos²2θ)/(sin²θ·cos θ) = 24.2. Neutrons have the same form without the factor 1 + cos²2θ.

#### Lines

From 2θ = 3.1° to 70°, 187 distinct reflections reach 1% of the strongest for X-rays or for neutrons. These are the 150 strongest. Reflections that overlap are listed apart.

| h k l | d (Å) | 2θ (°) | Equivalents | X-ray F (electrons) | X-ray strength (strongest = 100) | Neutron F (fm) | Neutron strength (strongest = 100) |
| --- | --- | --- | --- | --- | --- | --- | --- |
| 0 0 1 | 9.9370 | 8.89 | 2 | 22.4 | 5.3 | 5.3 | 2.7 |
| 1 0 0 | 7.2148 | 12.26 | 2 | 23.7 | 3.1 | 10.8 | 5.9 |
| 1 0 −1 | 6.0795 | 14.56 | 2 | 25.5 | 2.6 | 14.6 | 7.6 |
| 1 0 1 | 5.6236 | 15.75 | 2 | 16.1 | 0.9 | 31.4 | 30.2 |
| 0 1 1 | 5.4712 | 16.19 | 4 | 5.1 | 0.2 | 33.8 | 66.2 |
| 1 1 −1 | 4.4572 | 19.90 | 4 | 38.6 | 6.1 | 5.8 | 1.3 |
| 1 0 −2 | 4.2580 | 20.85 | 2 | 43.0 | 3.5 | 5.8 | 0.6 |
| 0 1 2 | 3.9594 | 22.44 | 4 | 60.4 | 11.8 | 16.9 | 8.7 |
| 2 0 0 | 3.6074 | 24.66 | 2 | 151.7 | 30.5 | 5.3 | 0.4 |
| 1 1 −2 | 3.5706 | 24.92 | 4 | 141.7 | 52.0 | 8.5 | 1.8 |
| 2 0 −1 | 3.4835 | 25.55 | 2 | 53.9 | 3.6 | 3.5 | 0.1 |
| 1 1 2 | 3.3793 | 26.35 | 4 | 167.1 | 64.2 | 8.5 | 1.6 |
| 0 0 3 | 3.3123 | 26.90 | 2 | 88.6 | 8.7 | 9.9 | 1.0 |
| 0 2 0 | 3.2770 | 27.19 | 2 | 152.3 | 25.0 | 0.8 | 0.0 |
| 2 1 0 | 3.1603 | 28.22 | 4 | 106.2 | 22.4 | 13.0 | 3.3 |
| 0 2 1 | 3.1122 | 28.66 | 4 | 16.5 | 0.5 | 9.9 | 1.9 |
| 1 0 −3 | 3.1082 | 28.70 | 2 | 213.5 | 43.8 | 32.9 | 10.3 |
| 2 1 −1 | 3.0760 | 29.00 | 4 | 193.6 | 70.4 | 20.8 | 8.0 |
| 2 0 −2 | 3.0398 | 29.36 | 2 | 126.6 | 14.7 | 13.0 | 1.5 |
| 1 2 0 | 2.9837 | 29.92 | 4 | 21.1 | 0.8 | 17.8 | 5.6 |
| 0 1 3 | 2.9562 | 30.21 | 4 | 166.5 | 47.7 | 27.8 | 13.4 |
| 2 1 1 | 2.9512 | 30.26 | 4 | 170.1 | 49.6 | 25.6 | 11.3 |
| 1 0 3 | 2.9210 | 30.58 | 2 | 202.6 | 34.4 | 50.6 | 21.7 |
| 1 2 −1 | 2.8846 | 30.98 | 4 | 188.8 | 58.1 | 25.6 | 10.8 |
| 1 2 1 | 2.8314 | 31.57 | 4 | 252.8 | 100.0 | 79.2 | 100.0 |
| 2 0 2 | 2.8118 | 31.80 | 2 | 163.6 | 20.6 | 45.3 | 16.1 |
| 1 1 −3 | 2.8084 | 31.84 | 4 | 48.0 | 3.5 | 5.5 | 0.5 |
| 2 1 −2 | 2.7576 | 32.44 | 4 | 49.1 | 3.6 | 10.0 | 1.5 |
| 0 2 2 | 2.7356 | 32.71 | 4 | 191.0 | 52.9 | 57.2 | 48.8 |
| 1 1 3 | 2.6680 | 33.56 | 4 | 29.7 | 1.2 | 23.4 | 7.8 |
| 1 2 −2 | 2.5970 | 34.51 | 4 | 54.3 | 3.8 | 5.5 | 0.4 |
| 2 1 2 | 2.5840 | 34.69 | 4 | 80.4 | 8.3 | 17.6 | 4.1 |
| 2 0 −3 | 2.5458 | 35.22 | 2 | 96.2 | 5.7 | 34.4 | 7.7 |
| 1 2 2 | 2.5205 | 35.59 | 4 | 39.9 | 1.9 | 33.9 | 14.7 |
| 0 0 4 | 2.4842 | 36.13 | 2 | 59.7 | 2.1 | 24.6 | 3.8 |
| 2 2 0 | 2.4256 | 37.03 | 4 | 41.6 | 1.9 | 27.3 | 8.8 |
| 1 0 −4 | 2.4104 | 37.27 | 2 | 59.4 | 1.9 | 13.8 | 1.1 |
| 3 0 0 | 2.4049 | 37.36 | 2 | 41.7 | 0.9 | 32.5 | 6.2 |
| 2 2 −1 | 2.3869 | 37.66 | 4 | 57.6 | 3.5 | 26.4 | 8.0 |
| 3 0 −1 | 2.3824 | 37.73 | 2 | 15.8 | 0.1 | 19.0 | 2.1 |
| 2 1 −3 | 2.3731 | 37.88 | 4 | 39.1 | 1.6 | 6.0 | 0.4 |
| 2 0 3 | 2.3461 | 38.34 | 2 | 93.4 | 4.5 | 34.0 | 6.4 |
| 0 2 3 | 2.3296 | 38.62 | 4 | 135.2 | 18.4 | 59.0 | 38.3 |
| 3 0 1 | 2.2949 | 39.22 | 2 | 94.4 | 4.3 | 43.3 | 10.0 |
| 1 0 4 | 2.2919 | 39.28 | 2 | 113.5 | 6.3 | 74.0 | 29.2 |
| 1 2 −3 | 2.2552 | 39.95 | 4 | 82.4 | 6.3 | 42.4 | 18.6 |
| 3 1 −1 | 2.2391 | 40.24 | 4 | 50.6 | 2.4 | 1.3 | 0.0 |
| 3 0 −2 | 2.2377 | 40.27 | 2 | 108.1 | 5.4 | 27.6 | 3.9 |
| 2 2 −2 | 2.2286 | 40.44 | 4 | 30.5 | 0.8 | 21.4 | 4.6 |
| 2 1 3 | 2.2088 | 40.82 | 4 | 67.4 | 4.0 | 4.0 | 0.2 |
| 2 2 2 | 2.1339 | 42.32 | 4 | 47.6 | 1.9 | 33.1 | 10.2 |
| 2 0 −4 | 2.1290 | 42.42 | 2 | 41.3 | 0.7 | 30.6 | 4.4 |
| 3 1 −2 | 2.1176 | 42.66 | 4 | 84.5 | 5.8 | 7.9 | 0.6 |
| 3 0 2 | 2.0984 | 43.07 | 2 | 107.3 | 4.6 | 41.7 | 7.9 |
| 1 3 0 | 2.0909 | 43.23 | 4 | 19.5 | 0.3 | 20.3 | 3.7 |
| 3 0 −3 | 2.0265 | 44.68 | 2 | 220.1 | 17.6 | 98.5 | 41.2 |
| 2 1 −4 | 2.0249 | 44.72 | 4 | 119.8 | 10.4 | 23.4 | 4.6 |
| 0 3 2 | 1.9999 | 45.31 | 4 | 33.1 | 0.8 | 18.2 | 2.8 |
| 3 1 2 | 1.9985 | 45.34 | 4 | 98.1 | 6.8 | 3.4 | 0.1 |
| 0 0 5 | 1.9874 | 45.61 | 2 | 75.5 | 2.0 | 18.7 | 1.4 |
| 0 2 4 | 1.9797 | 45.80 | 4 | 114.8 | 9.1 | 12.3 | 1.2 |
| 1 0 −5 | 1.9575 | 46.35 | 2 | 91.6 | 2.8 | 14.4 | 0.8 |
| 1 3 −2 | 1.9438 | 46.69 | 4 | 93.1 | 5.7 | 4.4 | 0.2 |
| 1 2 −4 | 1.9417 | 46.75 | 4 | 51.6 | 1.7 | 22.2 | 3.9 |
| 3 1 −3 | 1.9361 | 46.89 | 4 | 80.8 | 4.3 | 10.5 | 0.9 |
| 3 2 −1 | 1.9270 | 47.12 | 4 | 116.9 | 8.8 | 17.1 | 2.3 |
| 1 3 2 | 1.9111 | 47.54 | 4 | 120.6 | 9.2 | 2.8 | 0.1 |
| 2 2 3 | 1.9076 | 47.63 | 4 | 98.2 | 6.1 | 39.6 | 11.9 |
| 0 1 5 | 1.9019 | 47.78 | 4 | 103.5 | 6.7 | 15.8 | 1.9 |
| 2 1 4 | 1.8884 | 48.15 | 4 | 74.4 | 3.4 | 27.2 | 5.5 |
| 3 2 1 | 1.8798 | 48.38 | 4 | 170.5 | 17.7 | 30.2 | 6.8 |
| 1 2 4 | 1.8781 | 48.43 | 4 | 61.6 | 2.3 | 10.2 | 0.8 |
| 1 0 5 | 1.8771 | 48.46 | 2 | 147.6 | 6.6 | 22.4 | 1.9 |
| 1 1 −5 | 1.8756 | 48.50 | 4 | 78.0 | 3.7 | 4.2 | 0.1 |
| 3 0 3 | 1.8745 | 48.53 | 2 | 172.7 | 9.0 | 48.5 | 8.7 |
| 2 3 0 | 1.8687 | 48.69 | 4 | 76.3 | 3.5 | 7.6 | 0.4 |
| 2 3 −1 | 1.8508 | 49.19 | 4 | 149.3 | 13.0 | 19.1 | 2.6 |
| 3 2 −2 | 1.8479 | 49.27 | 4 | 85.6 | 4.3 | 15.4 | 1.7 |
| 0 3 3 | 1.8237 | 49.97 | 4 | 147.3 | 12.3 | 43.5 | 13.3 |
| 2 3 1 | 1.8225 | 50.00 | 4 | 117.5 | 7.8 | 9.8 | 0.7 |
| 1 1 5 | 1.8046 | 50.54 | 4 | 54.1 | 1.6 | 12.2 | 1.0 |
| 2 0 −5 | 1.8042 | 50.55 | 2 | 43.5 | 0.5 | 25.9 | 2.3 |
| 4 0 0 | 1.8037 | 50.56 | 2 | 222.2 | 13.6 | 59.8 | 12.3 |
| 4 0 −1 | 1.8008 | 50.65 | 2 | 135.5 | 5.0 | 19.5 | 1.3 |
| 1 3 −3 | 1.7873 | 51.06 | 4 | 53.7 | 1.5 | 15.6 | 1.7 |
| 2 2 −4 | 1.7853 | 51.12 | 4 | 237.1 | 30.1 | 75.3 | 38.3 |
| 3 2 2 | 1.7671 | 51.69 | 4 | 32.6 | 0.6 | 22.9 | 3.5 |
| 4 0 1 | 1.7497 | 52.24 | 2 | 142.4 | 5.2 | 61.3 | 12.2 |
| 2 1 −5 | 1.7395 | 52.57 | 4 | 12.5 | 0.1 | 22.7 | 3.3 |
| 4 1 0 | 1.7390 | 52.58 | 4 | 26.6 | 0.4 | 16.0 | 1.7 |
| 4 1 −1 | 1.7364 | 52.67 | 4 | 8.3 | 0.0 | 24.4 | 3.8 |
| 2 3 2 | 1.7252 | 53.04 | 4 | 61.5 | 1.9 | 11.2 | 0.8 |
| 3 2 −3 | 1.7236 | 53.09 | 4 | 21.3 | 0.2 | 28.7 | 5.2 |
| 0 2 5 | 1.6993 | 53.91 | 4 | 87.9 | 3.7 | 26.3 | 4.3 |
| 2 2 4 | 1.6897 | 54.24 | 4 | 212.2 | 21.1 | 71.1 | 31.0 |
| 2 0 5 | 1.6835 | 54.46 | 2 | 83.9 | 1.6 | 14.2 | 0.6 |
| 4 1 −2 | 1.6833 | 54.47 | 4 | 42.7 | 0.8 | 21.5 | 2.8 |
| 1 2 −5 | 1.6805 | 54.56 | 4 | 64.9 | 1.9 | 27.5 | 4.6 |
| 2 3 −3 | 1.6579 | 55.37 | 4 | 53.7 | 1.3 | 25.7 | 3.9 |
| 0 0 6 | 1.6562 | 55.43 | 2 | 76.0 | 1.3 | 25.3 | 1.9 |
| 0 3 4 | 1.6405 | 56.01 | 4 | 29.6 | 0.4 | 24.3 | 3.4 |
| 0 4 0 | 1.6385 | 56.08 | 2 | 304.5 | 20.1 | 121.4 | 42.8 |
| 2 1 5 | 1.6305 | 56.38 | 4 | 67.5 | 2.0 | 12.3 | 0.9 |
| 1 2 5 | 1.6288 | 56.45 | 4 | 30.1 | 0.4 | 16.6 | 1.6 |
| 3 2 3 | 1.6271 | 56.51 | 4 | 43.7 | 0.8 | 29.3 | 4.9 |
| 0 1 6 | 1.6057 | 57.34 | 4 | 105.9 | 4.6 | 14.5 | 1.2 |
| 4 1 2 | 1.6025 | 57.46 | 4 | 82.1 | 2.8 | 30.7 | 5.3 |
| 3 0 −5 | 1.5975 | 57.66 | 2 | 110.0 | 2.5 | 42.7 | 5.1 |
| 1 1 −6 | 1.5944 | 57.78 | 4 | 74.7 | 2.3 | 15.1 | 1.3 |
| 4 1 −3 | 1.5923 | 57.86 | 4 | 102.3 | 4.2 | 34.7 | 6.7 |
| 2 2 −5 | 1.5805 | 58.34 | 4 | 48.2 | 0.9 | 24.9 | 3.4 |
| 4 2 −1 | 1.5782 | 58.43 | 4 | 132.7 | 7.0 | 45.0 | 11.1 |
| 1 4 1 | 1.5731 | 58.64 | 4 | 14.3 | 0.1 | 23.3 | 3.0 |
| 3 3 −2 | 1.5632 | 59.05 | 4 | 93.4 | 3.4 | 21.1 | 2.4 |
| 2 0 −6 | 1.5541 | 59.43 | 2 | 172.9 | 5.7 | 70.0 | 13.0 |
| 4 2 1 | 1.5435 | 59.88 | 4 | 120.2 | 5.4 | 32.8 | 5.7 |
| 4 2 −2 | 1.5380 | 60.11 | 4 | 190.6 | 13.5 | 96.2 | 48.3 |
| 4 0 3 | 1.5323 | 60.36 | 2 | 45.0 | 0.4 | 31.4 | 2.6 |
| 2 3 −4 | 1.5247 | 60.69 | 4 | 101.0 | 3.7 | 29.3 | 4.4 |
| 4 0 −4 | 1.5199 | 60.90 | 2 | 117.4 | 2.5 | 51.0 | 6.7 |
| 3 3 2 | 1.5134 | 61.19 | 4 | 82.2 | 2.4 | 11.3 | 0.7 |
| 2 1 −6 | 1.5122 | 61.25 | 4 | 54.7 | 1.1 | 30.6 | 4.8 |
| 2 2 5 | 1.4974 | 61.92 | 4 | 100.0 | 3.5 | 54.8 | 15.0 |
| 4 1 3 | 1.4920 | 62.17 | 4 | 70.2 | 1.7 | 7.6 | 0.3 |
| 2 4 0 | 1.4918 | 62.17 | 4 | 93.6 | 3.0 | 5.7 | 0.2 |
| 3 2 4 | 1.4818 | 62.64 | 4 | 72.1 | 1.8 | 40.8 | 8.2 |
| 4 1 −4 | 1.4806 | 62.70 | 4 | 89.1 | 2.7 | 15.1 | 1.1 |
| 0 2 6 | 1.4781 | 62.82 | 4 | 61.9 | 1.3 | 27.1 | 3.6 |
| 4 2 2 | 1.4756 | 62.94 | 4 | 50.7 | 0.9 | 17.9 | 1.6 |
| 3 0 5 | 1.4739 | 63.02 | 2 | 117.7 | 2.3 | 31.6 | 2.4 |
| 0 3 5 | 1.4701 | 63.20 | 4 | 86.5 | 2.5 | 17.0 | 1.4 |
| 0 4 3 | 1.4686 | 63.27 | 4 | 69.2 | 1.6 | 8.8 | 0.4 |
| 2 3 4 | 1.4639 | 63.50 | 4 | 66.3 | 1.4 | 37.8 | 6.9 |
| 1 4 −3 | 1.4494 | 64.21 | 4 | 138.9 | 6.2 | 30.2 | 4.3 |
| 5 0 −1 | 1.4449 | 64.43 | 2 | 52.3 | 0.4 | 49.2 | 5.7 |
| 5 0 0 | 1.4430 | 64.53 | 2 | 37.3 | 0.2 | 27.0 | 1.7 |
| 2 4 −2 | 1.4423 | 64.56 | 4 | 84.7 | 2.3 | 19.0 | 1.7 |
| 3 2 −5 | 1.4360 | 64.88 | 4 | 91.2 | 2.6 | 54.5 | 13.9 |
| 1 4 3 | 1.4290 | 65.24 | 4 | 116.1 | 4.2 | 33.7 | 5.3 |
| 2 1 6 | 1.4255 | 65.42 | 4 | 45.1 | 0.6 | 29.9 | 4.1 |
| 2 4 2 | 1.4157 | 65.93 | 4 | 98.8 | 3.0 | 36.1 | 6.0 |
| 5 0 1 | 1.4116 | 66.14 | 2 | 23.1 | 0.1 | 29.2 | 1.9 |
| 2 2 −6 | 1.4042 | 66.54 | 4 | 42.0 | 0.5 | 18.7 | 1.6 |
| 4 3 −1 | 1.3896 | 67.33 | 4 | 8.6 | 0.0 | 32.8 | 4.8 |
| 2 4 −3 | 1.3778 | 67.98 | 4 | 60.7 | 1.0 | 28.7 | 3.6 |
| 4 1 4 | 1.3746 | 68.16 | 4 | 83.5 | 2.0 | 10.4 | 0.5 |
| 4 1 −5 | 1.3631 | 68.82 | 4 | 90.9 | 2.3 | 25.2 | 2.7 |
| 2 0 −7 | 1.3594 | 69.03 | 2 | 159.0 | 3.5 | 89.8 | 17.3 |
| 3 4 0 | 1.3541 | 69.34 | 4 | 12.1 | 0.0 | 22.0 | 2.1 |
| 2 4 3 | 1.3433 | 69.98 | 4 | 48.3 | 0.6 | 25.5 | 2.7 |

### Limits

As a test, six supercells were drawn from the harmonic phonons' own distribution of displacements, with zero-point motion. This is the rms force that the harmonic constants miss in them, as a share of the whole, at the first of 100, 300 and 600 K where it passes 40%. A large share need not shift an element's mean frequency much.

| T (K) | All atoms of S41 | F | Cu | Zn | Cs |
| --- | --- | --- | --- | --- | --- |
| 300 | 41% | 42% | 38% | 37% | 59% |

Texture, absorption, anomalous scattering and diffuse scattering are left out. In S41 41% of the rms force at 300 K isn't harmonic, so its values at that temperature and above are rough. No separate long-range electric term is added to the phonons, so the splitting of longitudinal from transverse optical modes is missing at Γ and rough near it.

## Local structure and the atoms' vibrations of polymorph S41

The phonons here are calculated in the learned interatomic potential that was used for the structure search.

Total scattering and X-ray absorption fine structure see distances between atoms, blurred by vibration. Neighbours tend to move together, so the blur is less than their separate motions would give. For two atoms joined by the unit vector d, the mean square relative displacement is σ² = d·U₁·d + d·U₂·d − 2⟨(d·u₁)(d·u₂)⟩, where U is an atom's own mean square displacement and the last term is summed over all the phonons with their phases.

### Polymorph S41

The phonons are the learned potential's, from a supercell of 336 atoms and a mesh of 10×10×6 wave vectors. Distances are those of its static structure, with no thermal expansion.

#### Near contacts

Each row is a set of contacts that symmetry makes equal, in the first shell of its two elements. Two elements are listed if their shortest distance is within 1.25 times the larger of their nearest-neighbour distances. A shell ends at the widest gap in their distances that begins within 1.35 times the shortest. σ² is in Å². The last column is the share of the two atoms' separate motion at 300 K that their moving together removes.

| Pair | Length (Å) | In the primitive cell | σ² at 20 K | σ² at 100 K | σ² at 200 K | σ² at 300 K | σ² at 450 K | σ² at 600 K | Correlation |
| --- | --- | --- | --- | --- | --- | --- | --- | --- | --- |
| Cu–F | 1.812 | 2 | 0.0021 | 0.0022 | 0.0023 | 0.0026 | 0.0032 | 0.0040 | 90% |
| Cu–F | 1.813 | 2 | 0.0021 | 0.0022 | 0.0023 | 0.0026 | 0.0032 | 0.0040 | 90% |
| Cu–F | 1.836 | 1 | 0.0023 | 0.0023 | 0.0025 | 0.0029 | 0.0037 | 0.0046 | 89% |
| Cu–F | 1.837 | 1 | 0.0023 | 0.0023 | 0.0025 | 0.0029 | 0.0037 | 0.0046 | 89% |
| Cu–F | 1.863 | 1 | 0.0024 | 0.0025 | 0.0029 | 0.0034 | 0.0044 | 0.0056 | 85% |
| Cu–F | 1.867 | 1 | 0.0024 | 0.0025 | 0.0028 | 0.0033 | 0.0043 | 0.0055 | 85% |
| Zn–F | 1.900 | 2 | 0.0025 | 0.0026 | 0.0029 | 0.0034 | 0.0044 | 0.0055 | 90% |
| Zn–F | 1.962 | 2 | 0.0030 | 0.0031 | 0.0036 | 0.0045 | 0.0060 | 0.0077 | 85% |
| Zn–F | 1.970 | 2 | 0.0030 | 0.0032 | 0.0037 | 0.0047 | 0.0063 | 0.0081 | 86% |
| Zn–F | 1.976 | 2 | 0.0032 | 0.0033 | 0.0038 | 0.0048 | 0.0065 | 0.0083 | 85% |
| Zn–F | 1.982 | 2 | 0.0031 | 0.0032 | 0.0038 | 0.0048 | 0.0065 | 0.0083 | 84% |
| Zn–F | 1.988 | 2 | 0.0031 | 0.0033 | 0.0040 | 0.0051 | 0.0069 | 0.0089 | 78% |
| Zn–F | 1.991 | 1 | 0.0030 | 0.0032 | 0.0039 | 0.0049 | 0.0067 | 0.0086 | 79% |
| Zn–F | 2.003 | 2 | 0.0033 | 0.0035 | 0.0043 | 0.0055 | 0.0075 | 0.0096 | 77% |
| Zn–F | 2.015 | 1 | 0.0034 | 0.0036 | 0.0045 | 0.0058 | 0.0080 | 0.0103 | 78% |
| Zn–F | 2.058 | 2 | 0.0038 | 0.0041 | 0.0055 | 0.0072 | 0.0101 | 0.0131 | 78% |
| Zn–F | 2.062 | 1 | 0.0038 | 0.0041 | 0.0055 | 0.0072 | 0.0101 | 0.0131 | 78% |
| Zn–F | 2.082 | 2 | 0.0040 | 0.0045 | 0.0061 | 0.0082 | 0.0115 | 0.0150 | 73% |
| Zn–F | 2.099 | 1 | 0.0042 | 0.0048 | 0.0067 | 0.0090 | 0.0128 | 0.0167 | 73% |
| Cs–F | 2.848 | 2 | 0.0051 | 0.0068 | 0.0108 | 0.0153 | 0.0223 | 0.0295 | 61% |
| Cs–F | 2.860 | 2 | 0.0049 | 0.0064 | 0.0099 | 0.0140 | 0.0203 | 0.0268 | 63% |
| Cs–F | 2.864 | 1 | 0.0047 | 0.0061 | 0.0093 | 0.0131 | 0.0190 | 0.0250 | 54% |
| Cs–F | 2.939 | 2 | 0.0060 | 0.0095 | 0.0159 | 0.0230 | 0.0338 | 0.0448 | 63% |
| Cs–F | 2.948 | 1 | 0.0061 | 0.0094 | 0.0157 | 0.0226 | 0.0333 | 0.0441 | 63% |
| Cs–F | 2.980 | 1 | 0.0054 | 0.0074 | 0.0119 | 0.0169 | 0.0247 | 0.0326 | 46% |
| Cs–F | 2.983 | 2 | 0.0057 | 0.0089 | 0.0150 | 0.0215 | 0.0317 | 0.0419 | 59% |
| Cs–F | 3.014 | 2 | 0.0070 | 0.0111 | 0.0191 | 0.0277 | 0.0409 | 0.0542 | 52% |
| Cs–F | 3.018 | 1 | 0.0057 | 0.0090 | 0.0151 | 0.0217 | 0.0319 | 0.0423 | 40% |
| Cs–F | 3.043 | 1 | 0.0061 | 0.0094 | 0.0159 | 0.0228 | 0.0336 | 0.0445 | 42% |
| Cs–F | 3.043 | 2 | 0.0061 | 0.0103 | 0.0179 | 0.0259 | 0.0382 | 0.0506 | 46% |
| Cs–F | 3.071 | 2 | 0.0079 | 0.0133 | 0.0234 | 0.0341 | 0.0505 | 0.0670 | 41% |
| Cs–F | 3.145 | 2 | 0.0089 | 0.0163 | 0.0293 | 0.0430 | 0.0639 | 0.0849 | 35% |
| Cs–F | 3.159 | 2 | 0.0115 | 0.0258 | 0.0483 | 0.0715 | 0.1066 | 0.1418 | 9% |
| Cs–F | 3.177 | 2 | 0.0095 | 0.0181 | 0.0330 | 0.0485 | 0.0721 | 0.0958 | 31% |
| Cs–F | 3.180 | 1 | 0.0091 | 0.0216 | 0.0401 | 0.0592 | 0.0881 | 0.1171 | 26% |
| Cs–F | 3.221 | 2 | 0.0106 | 0.0216 | 0.0398 | 0.0587 | 0.0874 | 0.1163 | 11% |
| Cs–F | 3.295 | 2 | 0.0103 | 0.0201 | 0.0368 | 0.0541 | 0.0805 | 0.1071 | 17% |
| Cs–F | 3.304 | 2 | 0.0104 | 0.0215 | 0.0397 | 0.0586 | 0.0872 | 0.1160 | 16% |
| Cs–F | 3.382 | 2 | 0.0136 | 0.0352 | 0.0670 | 0.0995 | 0.1486 | 0.1978 | 4% |
| Cs–F | 3.464 | 1 | 0.0190 | 0.0685 | 0.1338 | 0.1998 | 0.2990 | 0.3983 | −10% |
| Cs–F | 3.545 | 2 | 0.0186 | 0.0580 | 0.1127 | 0.1681 | 0.2515 | 0.3350 | −11% |
| Cs–F | 3.584 | 2 | 0.0171 | 0.0539 | 0.1044 | 0.1556 | 0.2327 | 0.3099 | −4% |
| Cs–F | 3.731 | 2 | 0.0111 | 0.0264 | 0.0496 | 0.0733 | 0.1094 | 0.1455 | −2% |

Where a shell is narrow, a measurement sees its thermal σ² and the static variance of its lengths added together. By kind, and split at any gap of over 0.2 Å, these are:

| Pair | Contacts in the primitive cell | Mean length (Å) | Static variance (Å²) | Thermal σ² at 20 K (Å²) | At 300 K | Range of lengths (Å) | Range of σ² at 300 K |
| --- | --- | --- | --- | --- | --- | --- | --- |
| Cu–F | 8 | 1.832 | 0.0005 | 0.0023 | 0.0029 | 1.812 to 1.867 | 0.0026 to 0.0034 |
| Zn–F | 22 | 2.000 | 0.0028 | 0.0033 | 0.0056 | 1.900 to 2.099 | 0.0034 to 0.0090 |
| Cs–F | 41 | 3.173 | 0.0585 | 0.0094 | 0.0571 | 2.848 to 3.731 | 0.0131 to 0.1998 |

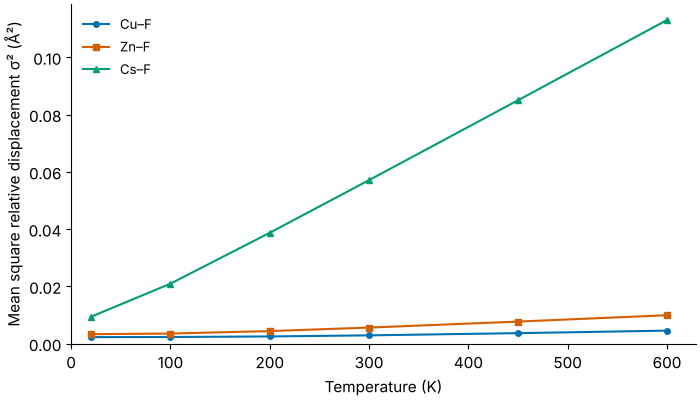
The mean σ² of each kind of near contact in S41. A stiff bond has a small value that rises slowly.

#### Pair distribution

Every pair within 13.5 Å adds a Gaussian of variance σ² at its distance. With ρᵢⱼ(r) the pairs of two elements per Å and per atom, each counted from both of its atoms, ρ the atoms per Å³ and w an element's weight, G(r) = Σ wᵢ·wⱼ·ρᵢⱼ(r)/(⟨w⟩²·r) − 4πr·ρ. Here ρ = 1/17.056. For X-rays w is taken as the atomic number, and for neutrons it is the natural element's scattering length in pymatgen's table. At 300 K, in 1/Å²:

| r (Å) | X-rays | neutrons |
| --- | --- | --- |
| 1.20 | −0.88 | −0.88 |
| 1.30 | −0.96 | −0.96 |
| 1.40 | −1.03 | −1.03 |
| 1.50 | −1.11 | −1.11 |
| 1.60 | −1.18 | −1.18 |
| 1.70 | −1.17 | −1.06 |
| 1.80 | −0.07 | 1.34 |
| 1.90 | 0.44 | 1.82 |
| 2.00 | 0.61 | 1.80 |
| 2.10 | −0.59 | −0.04 |
| 2.20 | −1.35 | −1.15 |
| 2.30 | −1.56 | −1.42 |
| 2.40 | −1.64 | −1.49 |
| 2.50 | −1.69 | −1.47 |
| 2.60 | −1.58 | −1.02 |
| 2.70 | −1.13 | 0.15 |
| 2.80 | −0.44 | 1.34 |
| 2.90 | 0.01 | 1.53 |
| 3.00 | 0.00 | 0.88 |
| 3.10 | −0.23 | 0.21 |
| 3.20 | −0.38 | −0.07 |
| 3.30 | −0.45 | −0.07 |
| 3.40 | −0.35 | 0.06 |
| 3.50 | 0.25 | 0.41 |
| 3.60 | 1.33 | 0.98 |
| 3.70 | 2.21 | 1.01 |
| 3.80 | 2.91 | 0.68 |
| 3.90 | 3.33 | 0.57 |
| 4.00 | 3.02 | 0.38 |
| 4.10 | 2.24 | −0.11 |
| 4.20 | 1.55 | −0.52 |
| 4.30 | 1.11 | −0.59 |
| 4.40 | 0.65 | −0.49 |
| 4.50 | 0.02 | −0.41 |
| 4.60 | −0.73 | −0.60 |
| 4.70 | −1.45 | −1.06 |
| 4.80 | −1.98 | −1.49 |
| 4.90 | −2.19 | −1.59 |
| 5.00 | −2.08 | −1.26 |
| 5.10 | −1.74 | −0.65 |
| 5.20 | −1.37 | −0.02 |
| 5.30 | −1.05 | 0.50 |
| 5.40 | −0.87 | 0.83 |
| 5.50 | −0.84 | 0.89 |
| 5.60 | −0.97 | 0.62 |
| 5.70 | −1.09 | 0.12 |
| 5.80 | −0.98 | −0.28 |
| 5.90 | −0.60 | −0.42 |
| 6.00 | −0.10 | −0.39 |
| 6.10 | 0.49 | −0.19 |
| 6.20 | 1.22 | 0.21 |
| 6.30 | 1.88 | 0.64 |
| 6.40 | 2.19 | 0.82 |
| 6.50 | 2.12 | 0.81 |
| 6.60 | 1.77 | 0.76 |
| 6.70 | 1.14 | 0.66 |
| 6.80 | 0.46 | 0.47 |
| 6.90 | 0.04 | 0.32 |
| 7.00 | 0.01 | 0.35 |
| 7.10 | 0.13 | 0.49 |
| 7.20 | 0.07 | 0.46 |
| 7.30 | −0.35 | 0.13 |
| 7.40 | −0.83 | −0.29 |
| 7.50 | −0.98 | −0.59 |
| 7.60 | −0.75 | −0.68 |
| 7.70 | −0.24 | −0.50 |
| 7.80 | 0.43 | −0.08 |
| 7.90 | 0.92 | 0.37 |
| 8.00 | 0.92 | 0.54 |

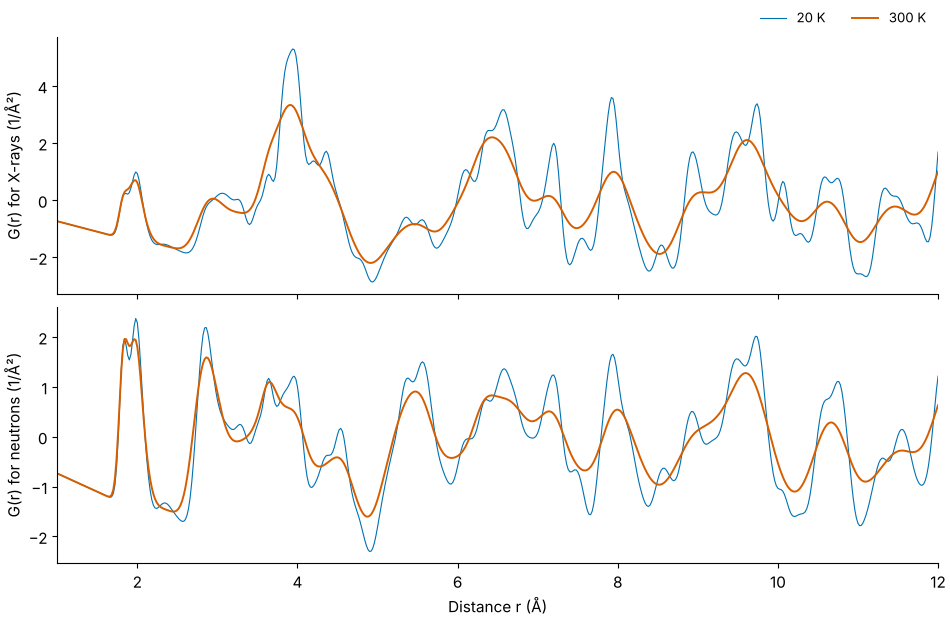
The reduced pair distribution function of S41 at 20 and 300 K, weighted for X-rays and for neutrons. The peaks' widths come from harmonic vibration alone, with no instrument's blur.

#### Kinetic energies and isotopes

An atom's kinetic energy K is half of its share of every mode's energy, and its mean force constant is its mass times its mean square angular frequency. K exceeds the classical 3kT/2 by an amount that, when hot, goes as the force constant over the mass, so among one element's sites the stiffest draws the heavy isotopes most. Modes too soft to count elsewhere are given their classical energy here. For a nominal isotope one unit heavier than the element's mean mass m, whether or not it has one, ln β = (K/kT − 3/2)/(m + 1), to first order in the mass. For the first site below at 300 K that is (45.495/25.852 − 1.5)/(19.00 + 1) = 12.99×10⁻³. Between two phases at equilibrium the difference of their 1000 ln β is the vibrational part of the fractionation, per thousand. In the heaviest elements the nucleus's size matters more.

| Element | Atoms | Nearest neighbour (Å) | K at 20 K (meV) | K at 300 K | K at 600 K | Force constant (N/m) | 1000 ln β at 300 K | At 600 K |
| --- | --- | --- | --- | --- | --- | --- | --- | --- |
| F | 1 | 1.837 | 24.935 | 45.495 | 81.095 | 109 | 12.99 | 3.42 |
| F | 2 | 1.813 | 26.303 | 46.330 | 81.564 | 123 | 14.61 | 3.88 |
| F | 1 | 1.836 | 23.912 | 45.394 | 81.054 | 108 | 12.80 | 3.38 |
| F | 1 | 1.863 | 25.565 | 46.027 | 81.393 | 118 | 14.02 | 3.71 |
| F | 2 | 1.970 | 25.630 | 45.312 | 80.963 | 104 | 12.64 | 3.29 |
| F | 2 | 1.982 | 25.949 | 45.518 | 81.074 | 108 | 13.04 | 3.40 |
| F | 2 | 1.900 | 22.352 | 44.395 | 80.500 | 90 | 10.86 | 2.85 |
| F | 1 | 1.976 | 26.651 | 45.505 | 81.047 | 107 | 13.01 | 3.38 |
| F | 2 | 1.812 | 26.043 | 46.191 | 81.489 | 121 | 14.34 | 3.80 |
| F | 1 | 1.962 | 26.482 | 45.611 | 81.115 | 109 | 13.22 | 3.44 |
| F | 1 | 1.867 | 25.679 | 45.758 | 81.228 | 113 | 13.50 | 3.55 |
| Cu | 2 | 1.812 | 13.724 | 42.060 | 79.318 | 182 | 1.97 | 0.53 |
| Cu | 1 | 1.836 | 13.779 | 41.812 | 79.167 | 166 | 1.82 | 0.48 |
| Cu | 1 | 1.863 | 14.150 | 41.586 | 79.032 | 151 | 1.68 | 0.44 |
| Zn | 2 | 1.900 | 18.591 | 42.726 | 79.600 | 215 | 2.30 | 0.60 |
| Zn | 1 | 1.982 | 18.391 | 42.300 | 79.363 | 189 | 2.05 | 0.53 |
| Zn | 1 | 1.970 | 17.684 | 42.059 | 79.237 | 176 | 1.91 | 0.49 |
| Cs | 1 | 3.018 | 6.311 | 39.143 | 77.739 | 39 | 0.11 | 0.03 |
| Cs | 1 | 2.864 | 6.835 | 39.230 | 77.783 | 48 | 0.13 | 0.03 |
| Cs | 1 | 2.939 | 5.692 | 39.092 | 77.714 | 33 | 0.09 | 0.02 |
| Cs | 1 | 2.848 | 6.153 | 39.187 | 77.762 | 43 | 0.12 | 0.03 |

### Limits

As a test, six supercells were drawn from the harmonic phonons' own distribution of displacements, with zero-point motion. This is the rms force that the harmonic constants miss in them, as a share of the whole, at the first of 100, 300 and 600 K where it passes 40%. A large share need not shift an element's mean frequency much.

| T (K) | All atoms of S41 | F | Cu | Zn | Cs |
| --- | --- | --- | --- | --- | --- |
| 300 | 41% | 42% | 38% | 37% | 59% |

The motion is harmonic, so the peaks are symmetric. These values have no error bar of their own. In S41 41% of the rms force at 300 K isn't harmonic, so its values at that temperature and above are rough. No separate long-range electric term is added to the phonons, so the splitting of longitudinal from transverse optical modes is missing at Γ and rough near it.

## Optical properties of CsZnCuF4 in polymorph S41

It is one ordered structure, in space group Pm.

#### Set-up

The cell has 28 atoms, and these vectors in Å, which fix the axes x, y and z and all fractional coordinates: a₁ = (0.0000, -6.4308, 0.0000); a₂ = (-7.2207, 0.0000, 0.1173); a₃ = (0.5792, 0.0000, -9.9052). The ground state is that of r²SCAN+rVV10 in VASP, at 600 eV on a 3×3×2 mesh, with 240 valence electrons.

```
       N       E                     dE             d eps       ncg     rms          rms(c)
DAV:   1    -0.292093635211E+03   -0.29209E+03   -0.71458E+00  3660   0.353E+01    0.108E+01
DAV:   2    -0.292515149285E+03   -0.42151E+00   -0.10200E+01  3390   0.446E+01    0.149E+01
DAV:   3    -0.291215482806E+03    0.12997E+01   -0.33024E+00  3120   0.226E+01    0.336E+00
DAV:   4    -0.291155964426E+03    0.59518E-01   -0.67957E-01  4005   0.673E+00    0.241E+00
DAV:   5    -0.291156919523E+03   -0.95510E-03   -0.13716E-01  3705   0.303E+00    0.153E+00
DAV:   6    -0.291151515237E+03    0.54043E-02   -0.41449E-02  4530   0.217E+00    0.884E-01
DAV:   7    -0.291149153008E+03    0.23622E-02   -0.24194E-02  4185   0.163E+00    0.379E-01
DAV:   8    -0.291148317350E+03    0.83566E-03   -0.53930E-03  3810   0.689E-01    0.326E-01
DAV:   9    -0.291148174571E+03    0.14278E-03   -0.26683E-03  4170   0.464E-01    0.112E-01
DAV:  10    -0.291148137054E+03    0.37517E-04   -0.46683E-04  3975   0.291E-01    0.453E-02
DAV:  11    -0.291148122674E+03    0.14381E-04   -0.84308E-05  2955   0.176E-01    0.219E-02
DAV:  12    -0.291148127480E+03   -0.48060E-05   -0.10194E-04  3480   0.978E-02    0.137E-02
DAV:  13    -0.291148125901E+03    0.15784E-05   -0.12678E-05  1980   0.583E-02
   1 F= -.29114813E+03 E0= -.29114813E+03  d E =-.856649E-24
```

Its density was then held while many empty bands were found on other meshes. ε₂ is the sum of the squared dipoles of all the vertical transitions at each energy, integrated by tetrahedra, and ε₁ follows from it by the Kramers–Kronig relation. This treats electrons and holes as independent, so it has no excitons, no local fields and no transitions that need a phonon. These are the optical run's main settings.

```
ENCUT = 600
NBANDS = 259
ISMEAR = -5
SIGMA = 0.03
METAGGA = R2SCAN
LUSE_VDW = True
BPARAM = 11.95
CPARAM = 0.0093
ICHARG = 11
LOPTICS = True
OMEGAMAX = 120
NEDOS = 12001
CSHIFT = 1e-06
```

#### Convergence

On the 4×3×2 mesh VASP's real part begins with the static tensor:

```
  frequency dependent      REAL DIELECTRIC FUNCTION (independent particle, no local field effects) density-density
     E(ev)        X           Y           Z          XY          YZ          ZX
    0.000000    2.631260    2.897655    2.856572    0.000000    0.000000    0.215270
```

On the 5×4×3 mesh VASP's real part begins with the static tensor:

```
  frequency dependent      REAL DIELECTRIC FUNCTION (independent particle, no local field effects) density-density
     E(ev)        X           Y           Z          XY          YZ          ZX
    0.000000    2.629108    2.894561    2.854564    0.000000    0.000000    0.215803
```

| Mesh | Distinct points | Bands | Complete to (eV) | Least direct gap (eV) | ε₁(0) along x | Along y | Along z | Mean |
| --- | --- | --- | --- | --- | --- | --- | --- | --- |
| 4×3×2 | 12 | 264 | 23.35 | 1.536 | 2.631 | 2.898 | 2.857 | 2.795 |
| 5×4×3 | 21 | 260 | 22.69 | 1.536 | 2.629 | 2.895 | 2.855 | 2.793 |

A run is complete up to its top band's lowest level, measured from the valence top. VASP rounds the number of bands up to suit its processors, so two meshes can have unlike numbers. The finer mesh is the one used from here on. As a check, the static limit was also summed directly from the dipoles at the mesh's points, as ε = 1 + (8π e²/V) Σ w r²/ΔE, where r² is the squared dipole as a mean over x, y and z, with e² = 14.400 eV Å, V = 459.51 Å³ and w each point's weight with its spins. That gives 2.789, against 2.793 from VASP. Up to 20 eV, where both runs are complete, this sum is 2.670 on the coarser mesh and 2.670 on the finer. The table shows how this sum and the oscillator strengths build up with the transitions' energy.

| Up to (eV) | ε₁(0) so far | Electrons' worth of strength |
| --- | --- | --- |
| 2 | 1.007 | 0.01 |
| 3 | 1.105 | 0.23 |
| 4 | 1.262 | 0.88 |
| 5 | 1.437 | 2.03 |
| 6 | 1.532 | 2.97 |
| 7 | 1.609 | 4.08 |
| 8 | 1.697 | 5.72 |
| 9 | 1.769 | 7.44 |
| 10 | 1.850 | 9.89 |
| 12 | 2.034 | 17.31 |
| 14 | 2.231 | 28.55 |
| 16 | 2.456 | 45.21 |
| 18 | 2.600 | 58.99 |
| 20 | 2.670 | 67.38 |
| 22 | 2.711 | 73.37 |
| 24 | 2.745 | 79.33 |
| 26 | 2.770 | 84.38 |
| 28 | 2.783 | 87.49 |
| 30 | 2.787 | 88.69 |
| all | 2.789 | 89.62 |

A complete set of bands would give about the cell's 240 electrons, so 150 are missing, all in transitions above 22.69 eV. One electron's strength at the energy ΔE adds (4π e² ħ²/mV)/ΔE² = 3.00 eV²/ΔE² to the static permittivity. So the permittivity here is too low, by at most 150 × 3.00/22.69² = 0.88, and by less as far as those transitions lie higher.

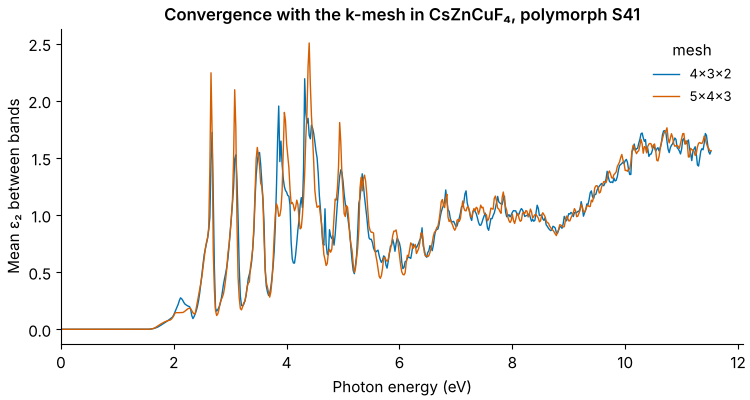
The mean ε₂ of transitions between bands on each k-mesh, as calculated, with no shift and no further smoothing.

#### The gap

The band edges were sought on the finer mesh and in a further run at the held density, at Γ and at the band edges' own points. These are VASP's levels in eV round the gap, where the edges and the least direct gap lie.

```
 k-point     2 :      -0.5000    0.0000    0.5000
  band No.  band energies     occupation
    119       2.0313      2.00000
    120       2.4344      2.00000
    121       4.5722      0.00000
    122       4.7377      0.00000
 k-point     1 :       0.0000    0.0000    0.0000
  band No.  band energies     occupation
    119       1.9405      2.00000
    120       2.4127      2.00000
    121       3.9491      0.00000
    122       5.1010      0.00000
```

So r²SCAN+rVV10 has the valence top at (-0.5, 0, 0.5) and the conduction bottom at Γ, and its gap is 3.9491 − 2.4344 = 1.515 eV. The least direct gap is 1.536 eV, at Γ.

A semilocal functional tends to make gaps too narrow, so the levels were calculated again in the hybrid HSE06. A gap needs fewer k-points than a spectrum does. It was run at 500 eV on a 3×3×2 mesh, with the band edges' own points added at no weight where the mesh lacks them. r²SCAN was run first with the same settings and no rVV10, to give the starting orbitals and a gap to compare with.

```
 k-point     9 :      -0.5000    0.0000    0.5000
  band No.  band energies     occupation
    119       2.0606      2.00000
    120       2.4651      2.00000
    121       4.6201      0.00000
    122       4.7818      0.00000
 k-point     1 :       0.0000    0.0000    0.0000
  band No.  band energies     occupation
    119       1.9699      2.00000
    120       2.4438      2.00000
    121       4.0043      0.00000
    122       5.1467      0.00000
```

Its gap is 4.0043 − 2.4651 = 1.539 eV, and its least direct gap among these few points 1.560 eV. The hybrid then took these settings and cycles.

```
ENCUT = 500
NBANDS = 132
GGA = PE
LHFCALC = True
HFSCREEN = 0.20787
PRECFOCK = Fast
```

```
       N       E                     dE             d eps       ncg     rms          rms(c)
DAV:   1    -0.144988770624E+03   -0.14499E+03   -0.28267E+00  4182   0.561E+01    0.209E+01
DAV:   2    -0.145026808897E+03   -0.38038E-01   -0.11830E+00  3612   0.939E+00    0.204E+01
DAV:   3    -0.145021920869E+03    0.48880E-02   -0.16934E-01  4044   0.341E+00    0.169E+01
DAV:   4    -0.145022464995E+03   -0.54413E-03   -0.26162E-02  3570   0.192E+00    0.130E+01
DAV:   5    -0.145019616829E+03    0.28482E-02   -0.50473E-03  1860   0.951E-01    0.989E+00
DAV:   6    -0.145018474207E+03    0.11426E-02   -0.29296E-03  2040   0.438E-01    0.749E+00
DAV:   7    -0.145017915310E+03    0.55890E-03   -0.94244E-04  1428   0.265E-01    0.571E+00
DAV:   8    -0.145017603897E+03    0.31141E-03   -0.58501E-04  1380   0.264E-01    0.435E+00
DAV:   9    -0.145017468386E+03    0.13551E-03   -0.54572E-04  1392   0.232E-01
   1 F= -.14501747E+03 E0= -.14501747E+03  d E =-.101994E-26
```

These are its levels at every point that was run.

```
 k-point     1 :       0.0000    0.0000    0.0000
  band No.  band energies     occupation
    119       0.8751      2.00000
    120       1.5934      2.00000
    121       4.4355      0.00000
    122       5.6449      0.00000
 k-point     2 :       0.3333    0.0000    0.0000
  band No.  band energies     occupation
    119       1.0436      2.00000
    120       1.5975      2.00000
    121       4.7700      0.00000
    122       5.4246      0.00000
 k-point     3 :       0.0000    0.3333    0.0000
  band No.  band energies     occupation
    119       0.8826      2.00000
    120       1.5436      2.00000
    121       4.8721      0.00000
    122       5.6468      0.00000
 k-point     4 :       0.3333    0.3333    0.0000
  band No.  band energies     occupation
    119       0.9807      2.00000
    120       1.5429      2.00000
    121       5.0755      0.00000
    122       5.4688      0.00000
 k-point     5 :       0.0000    0.0000    0.5000
  band No.  band energies     occupation
    119       0.8592      2.00000
    120       1.6067      2.00000
    121       4.6570      0.00000
    122       5.2615      0.00000
 k-point     6 :       0.3333    0.0000    0.5000
  band No.  band energies     occupation
    119       1.0385      2.00000
    120       1.6103      2.00000
    121       4.9029      0.00000
    122       5.5084      0.00000
 k-point     7 :       0.0000    0.3333    0.5000
  band No.  band energies     occupation
    119       0.8724      2.00000
    120       1.5410      2.00000
    121       4.9990      0.00000
    122       5.5659      0.00000
 k-point     8 :       0.3333    0.3333    0.5000
  band No.  band energies     occupation
    119       0.9950      2.00000
    120       1.5511      2.00000
    121       5.1581      0.00000
    122       5.5393      0.00000
 k-point     9 :      -0.5000    0.0000    0.5000
  band No.  band energies     occupation
    119       1.0716      2.00000
    120       1.6109      2.00000
    121       5.0881      0.00000
    122       5.2859      0.00000
```

The valence top lies at (-0.5, 0, 0.5) and the conduction bottom at Γ, so the gap is 4.4355 − 1.6109 = 2.825 eV. Among these points the least direct gap is 2.842 eV, at Γ. At the same settings the hybrid thus changes the gap by +1.285 eV. Those settings, with no rVV10, a lower cutoff and fewer points, take the gap from r²SCAN+rVV10's 1.515 to 1.539 eV, which no error bar here covers. Against the gap of the spectrum's own bands, HSE06's lies 2.8246 − 1.5147 = 1.3099 eV higher. Moving all their empty levels up by that puts their least direct gap at 1.536 + 1.310 = 2.85 eV.

For an error bar both were run again on a 2×2×1 mesh. First r²SCAN, then HSE06:

```
 k-point     5 :      -0.5000    0.0000    0.5000
  band No.  band energies     occupation
    119       2.0548      2.00000
    120       2.4557      2.00000
    121       4.6182      0.00000
    122       4.7804      0.00000
 k-point     1 :       0.0000    0.0000    0.0000
  band No.  band energies     occupation
    119       1.9638      2.00000
    120       2.4350      2.00000
    121       4.0025      0.00000
    122       5.1430      0.00000
```

```
 k-point     5 :      -0.5000    0.0000    0.5000
  band No.  band energies     occupation
    119       1.0722      2.00000
    120       1.6093      2.00000
    121       5.0857      0.00000
    122       5.2841      0.00000
 k-point     1 :       0.0000    0.0000    0.0000
  band No.  band energies     occupation
    119       0.8689      2.00000
    120       1.5867      2.00000
    121       4.4362      0.00000
    122       5.6444      0.00000
```

Here the gaps are 4.0025 − 2.4557 = 1.547 eV and 4.4362 − 1.6093 = 2.827 eV, so the hybrid's change is +1.280 eV. HSE06's gaps on the two meshes differ by |2.8246 − 2.8269| = 0.0023 eV.

Spin–orbit coupling was left out, since no p, d or f shell of arsenic or a heavier element makes up 5% of either band edge.

#### Which transitions are allowed

A transition's oscillator strength along an axis is f = ΔE |r|² / (ħ²/2m), with r the dipole between its two states, read from VASP's file WAVEDER. It is added up over degenerate levels, for one spin. ħ²/2m is 3.810 eV Å². Here and below, physical constants are CODATA's. V1 is the highest filled band and C1 the lowest empty one. Here a transition counts as allowed if f reaches 0.05 along some axis, as forbidden if it stays under 0.001, and as weak in between. These are the lowest at the points of the further run, among those from at most the 11 highest filled bands to at most the 7 lowest empty ones, with r²SCAN+rVV10's own energies.

At Γ:

| ΔE (eV) | From | To | r² along x, y, z (Å²) | f along x | f along y | f along z | Kind |
| --- | --- | --- | --- | --- | --- | --- | --- |
| 1.536 | V1 (Cu d 82% and F p 11%) | C1 (Cu d 50%, F p 12%, Zn s 11% and Cu s 10%) | 0.0000, 0.0000, 0.0024 | 0.0000 | 0.0000 | 0.0010 | forbidden |
| 2.009 | V2 (Cu d 90%) | C1 (Cu d 50%, F p 12%, Zn s 11% and Cu s 10%) | 0.0000, 0.0131, 0.0000 | 0.0000 | 0.0069 | 0.0000 | weak |
| 2.196 | V3 (Cu d 90%) | C1 (Cu d 50%, F p 12%, Zn s 11% and Cu s 10%) | 0.0029, 0.0000, 0.0058 | 0.0016 | 0.0000 | 0.0034 | weak |
| 2.231 | V4 (Cu d 92%) | C1 (Cu d 50%, F p 12%, Zn s 11% and Cu s 10%) | 0.0000, 0.0002, 0.0000 | 0.0000 | 0.0001 | 0.0000 | forbidden |
| 2.361 | V5 (Cu d 87%) | C1 (Cu d 50%, F p 12%, Zn s 11% and Cu s 10%) | 0.0019, 0.0000, 0.0002 | 0.0012 | 0.0000 | 0.0001 | weak |
| 2.476 | V6 (Cu d 92%) | C1 (Cu d 50%, F p 12%, Zn s 11% and Cu s 10%) | 0.0066, 0.0000, 0.0177 | 0.0043 | 0.0000 | 0.0115 | weak |
| 2.486 | V7 (Cu d 91%) | C1 (Cu d 50%, F p 12%, Zn s 11% and Cu s 10%) | 0.0000, 0.0046, 0.0000 | 0.0000 | 0.0030 | 0.0000 | weak |
| 2.570 | V8 (Cu d 89%) | C1 (Cu d 50%, F p 12%, Zn s 11% and Cu s 10%) | 0.0025, 0.0000, 0.0000 | 0.0017 | 0.0000 | 0.0000 | weak |
| 2.688 | V1 (Cu d 82% and F p 11%) | C2 (Cu d 33%, F p 23%, Cu p 16% and Cu s 15%) | 0.2527, 0.0000, 0.4316 | 0.1783 | 0.0000 | 0.3045 | allowed |
| 2.689 | V9 (Cu d 90%) | C1 (Cu d 50%, F p 12%, Zn s 11% and Cu s 10%) | 0.0000, 0.0001, 0.0000 | 0.0000 | 0.0000 | 0.0000 | forbidden |
| 2.889 | V10 (Cu d 89%) | C1 (Cu d 50%, F p 12%, Zn s 11% and Cu s 10%) | 0.0000, 0.0017, 0.0000 | 0.0000 | 0.0013 | 0.0000 | weak |
| 2.927 | V11 (Cu d 97%) | C1 (Cu d 50%, F p 12%, Zn s 11% and Cu s 10%) | 0.0000, 0.0085, 0.0000 | 0.0000 | 0.0065 | 0.0000 | weak |

At (-0.5, 0, 0.5):

| ΔE (eV) | From | To | r² along x, y, z (Å²) | f along x | f along y | f along z | Kind |
| --- | --- | --- | --- | --- | --- | --- | --- |
| 2.138 | V1 (Cu d 81% and F p 12%) | C1 (Cu d 44%, F p 22% and Cu s 14%) | 0.0754, 0.0000, 0.1301 | 0.0423 | 0.0000 | 0.0730 | allowed |
| 2.303 | V1 (Cu d 81% and F p 12%) | C2 (Cu d 40%, F p 22% and Cu s 16%) | 0.0000, 0.0111, 0.0000 | 0.0000 | 0.0067 | 0.0000 | weak |
| 2.541 | V2 (Cu d 87%) | C1 (Cu d 44%, F p 22% and Cu s 14%) | 0.0000, 0.0310, 0.0000 | 0.0000 | 0.0207 | 0.0000 | weak |
| 2.706 | V2 (Cu d 87%) | C2 (Cu d 40%, F p 22% and Cu s 16%) | 0.0645, 0.0000, 0.0841 | 0.0458 | 0.0000 | 0.0597 | allowed |
| 2.833 | V3 (Cu d 91%) | C1 (Cu d 44%, F p 22% and Cu s 14%) | 0.0070, 0.0000, 0.0002 | 0.0052 | 0.0000 | 0.0002 | weak |
| 2.850 | V4 (Cu d 92%) | C1 (Cu d 44%, F p 22% and Cu s 14%) | 0.0000, 0.0001, 0.0000 | 0.0000 | 0.0000 | 0.0000 | forbidden |
| 2.960 | V5 (Cu d 90%) | C1 (Cu d 44%, F p 22% and Cu s 14%) | 0.0000, 0.0053, 0.0000 | 0.0000 | 0.0041 | 0.0000 | weak |
| 2.998 | V3 (Cu d 91%) | C2 (Cu d 40%, F p 22% and Cu s 16%) | 0.0000, 0.0087, 0.0000 | 0.0000 | 0.0068 | 0.0000 | weak |
| 3.016 | V4 (Cu d 92%) | C2 (Cu d 40%, F p 22% and Cu s 16%) | 0.0027, 0.0000, 0.0020 | 0.0022 | 0.0000 | 0.0015 | weak |
| 3.039 | V6 (Cu d 97%) | C1 (Cu d 44%, F p 22% and Cu s 14%) | 0.0025, 0.0000, 0.0072 | 0.0020 | 0.0000 | 0.0057 | weak |
| 3.042 | V1 (Cu d 81% and F p 12%) | C3 (Cu p 22%, F p 20%, Cu d 18% and Cu s 11%) | 0.0676, 0.0000, 0.1625 | 0.0540 | 0.0000 | 0.1297 | allowed |
| 3.126 | V5 (Cu d 90%) | C2 (Cu d 40%, F p 22% and Cu s 16%) | 0.0266, 0.0000, 0.0488 | 0.0218 | 0.0000 | 0.0400 | weak |

The lowest transition, at Γ, goes from Cu d 82% and F p 11% to Cu d 50%, F p 12%, Zn s 11% and Cu s 10%. It is forbidden. The lowest allowed one at the points listed lies 0.602 eV higher, at (-0.5, 0, 0.5).

#### The spectrum

These are rows of VASP's imaginary part, every 0.1 eV and then every 0.5, on the 5×4×3 mesh, from just under the gap, before any shift.

```
  frequency dependent IMAGINARY DIELECTRIC FUNCTION (independent particle, no local field effects) density-density
     E(ev)      X         Y         Z        XY        YZ        ZX
    1.300000    0.000000    0.000000    0.000000    0.000000    0.000000    0.000000
    1.400000    0.000000    0.000000    0.000000    0.000000    0.000000    0.000000
    1.500000    0.000000    0.000000    0.000000    0.000000    0.000000    0.000000
    1.600000    0.000603    0.001426    0.005523    0.000000    0.000000    0.001363
    1.700000    0.007040    0.010681    0.054370    0.000000    0.000000    0.013995
    1.800000    0.023910    0.021778    0.118342    0.000000    0.000000    0.042052
    1.900000    0.042834    0.026030    0.157847    0.000000    0.000000    0.070946
    2.000000    0.086122    0.027416    0.239696    0.000000    0.000000    0.131582
    2.100000    0.101900    0.035154    0.298646    0.000000    0.000000    0.160959
    2.200000    0.087960    0.071409    0.319416    0.000000    0.000000    0.153188
    2.300000    0.089166    0.099067    0.355827    0.000000    0.000000    0.158856
    2.400000    0.177468    0.134561    0.293238    0.000000    0.000000    0.203648
    2.500000    0.393751    0.181550    0.817271    0.000000    0.000000    0.524201
    2.600000    0.655589    0.210573    1.516825    0.000000    0.000000    0.946129
    2.700000    0.488377    0.184082    1.318107    0.000000    0.000000    0.752267
    2.800000    0.119489    0.142763    0.224509    0.000000    0.000000    0.126671
    2.900000    0.198856    0.407077    0.480020    0.000000    0.000000    0.276212
    3.000000    0.448342    0.928818    1.165194    0.000000    0.000000    0.690869
    3.100000    0.749406    2.513510    2.153144    0.000000    0.000000    1.225819
    3.200000    0.128338    0.140700    0.238198    0.000000    0.000000    0.120025
    3.300000    0.297552    0.296661    0.528109    0.000000    0.000000    0.324063
    3.400000    0.268832    1.238572    0.617148    0.000000    0.000000    0.344550
    3.500000    0.546666    2.657602    1.414590    0.000000    0.000000    0.805543
    3.600000    0.213558    1.588185    0.534776    0.000000    0.000000    0.251741
    3.700000    0.135741    0.572787    0.116166    0.000000    0.000000    0.028232
    3.800000    0.220632    2.387521    0.398938    0.000000    0.000000    0.204225
    3.900000    0.435518    1.809240    0.906254    0.000000    0.000000    0.498600
    4.000000    0.358821    3.890120    0.641334    0.000000    0.000000    0.264194
    4.100000    0.414458    2.606434    0.314207    0.000000    0.000000    0.011471
    4.200000    0.637586    2.172177    0.474933    0.000000    0.000000    0.069294
    4.300000    0.496068    1.800586    1.176403    0.000000    0.000000    0.699274
    4.400000    1.229854    3.197533    3.209003    0.000000    0.000000    1.841866
    4.500000    0.561863    2.225300    0.850437    0.000000    0.000000    0.183936
    4.600000    0.558121    1.468031    0.947492    0.000000    0.000000    0.198376
    4.700000    0.355811    0.827195    0.443667    0.000000    0.000000    0.090301
    4.800000    0.216120    1.412643    0.456989    0.000000    0.000000    0.203894
    4.900000    0.708712    1.199303    1.778748    0.000000    0.000000    0.839485
    5.000000    0.895991    0.861052    1.831598    0.000000    0.000000    0.569949
    5.100000    0.751143    0.596970    1.505914    0.000000    0.000000    0.553617
    5.200000    0.375136    0.504895    0.599070    0.000000    0.000000    0.155193
    5.300000    0.637562    1.198273    1.352100    0.000000    0.000000    0.459261
    5.400000    0.732219    1.832897    1.340140    0.000000    0.000000    0.404753
    5.500000    0.657520    0.662086    1.187109    0.000000    0.000000    0.417528
    5.600000    0.513541    0.427960    0.846400    0.000000    0.000000    0.258899
    5.700000    0.420406    0.311118    0.858553    0.000000    0.000000    0.189885
    5.800000    0.397849    0.656970    0.717430    0.000000    0.000000    0.169782
    5.900000    0.614982    0.965032    0.996694    0.000000    0.000000    0.249797
    6.000000    0.605808    0.582778    0.768696    0.000000    0.000000    0.165787
    6.100000    0.577158    0.421373    0.475433    0.000000    0.000000    0.017407
    6.200000    1.046517    0.617900    0.602218    0.000000    0.000000    0.130881
    6.300000    0.633100    0.761112    0.554164    0.000000    0.000000    0.071730
    6.400000    0.677097    0.978482    0.905547    0.000000    0.000000    0.169320
    6.500000    0.482820    0.706767    0.707428    0.000000    0.000000    0.072017
    6.600000    0.717415    0.892108    0.841354    0.000000    0.000000   -0.038703
    6.700000    0.855506    1.232155    0.766320    0.000000    0.000000   -0.061602
    6.800000    1.006293    1.277532    0.875220    0.000000    0.000000   -0.117072
    6.900000    1.143088    0.972245    0.770758    0.000000    0.000000   -0.190150
    7.000000    1.226993    0.627651    0.773706    0.000000    0.000000   -0.096373
    7.100000    1.549852    0.564778    1.011838    0.000000    0.000000   -0.208394
    7.200000    1.348688    0.726830    1.170525    0.000000    0.000000   -0.132756
    7.300000    1.313812    0.685725    1.083733    0.000000    0.000000   -0.458798
    7.400000    1.406120    0.639130    0.905131    0.000000    0.000000   -0.543560
    7.500000    1.606125    0.547095    0.880182    0.000000    0.000000   -0.638015
    7.600000    1.569700    0.489601    0.941262    0.000000    0.000000   -0.492341
    7.700000    1.717285    0.565868    1.225408    0.000000    0.000000   -0.656703
    7.800000    1.600570    0.504833    0.954797    0.000000    0.000000   -0.648706
    7.900000    1.618826    0.597452    0.958356    0.000000    0.000000   -0.553050
    8.000000    1.569254    0.648960    0.901501    0.000000    0.000000   -0.521199
    8.100000    1.405522    0.681638    0.977481    0.000000    0.000000   -0.577726
    8.200000    1.397416    0.666786    0.939426    0.000000    0.000000   -0.464861
    8.300000    1.465149    0.601399    0.889626    0.000000    0.000000   -0.417326
    8.400000    1.532147    0.532942    0.929376    0.000000    0.000000   -0.329201
    8.500000    1.398230    0.518384    0.910870    0.000000    0.000000   -0.208713
    8.600000    1.336298    0.561212    0.935335    0.000000    0.000000   -0.166836
    8.700000    1.170543    0.569705    0.857645    0.000000    0.000000   -0.244521
    8.800000    1.273968    0.489071    0.812992    0.000000    0.000000   -0.346414
    8.900000    1.250873    0.553692    0.898837    0.000000    0.000000   -0.288568
    9.000000    1.274578    0.634840    0.919390    0.000000    0.000000   -0.238977
    9.100000    1.462067    0.775680    0.938881    0.000000    0.000000   -0.220235
    9.200000    1.271918    0.849939    0.989125    0.000000    0.000000   -0.090606
    9.300000    1.172050    0.957757    0.993724    0.000000    0.000000   -0.051836
    9.400000    1.283381    1.132735    1.080528    0.000000    0.000000   -0.076334
    9.500000    1.509017    1.059151    1.192511    0.000000    0.000000   -0.043607
    9.600000    1.447299    1.169854    1.190906    0.000000    0.000000   -0.114181
    9.700000    1.553082    1.250916    1.291660    0.000000    0.000000   -0.053619
    9.800000    1.565566    1.282534    1.226231    0.000000    0.000000   -0.161482
    9.900000    1.718462    1.317172    1.365290    0.000000    0.000000   -0.087341
   10.000000    1.439243    1.372712    1.309385    0.000000    0.000000   -0.103043
   10.100000    1.513020    1.459840    1.387538    0.000000    0.000000   -0.009079
   10.200000    1.562738    1.478798    1.565652    0.000000    0.000000    0.024164
   10.300000    1.507970    1.818266    1.570802    0.000000    0.000000    0.034020
   10.400000    1.504520    1.647206    1.738842    0.000000    0.000000    0.164041
   10.500000    1.579948    1.672125    1.602507    0.000000    0.000000   -0.009052
   10.600000    1.390431    1.803974    1.334415    0.000000    0.000000   -0.159194
   10.700000    1.820904    1.873171    1.543784    0.000000    0.000000   -0.215006
   10.800000    1.733632    1.838641    1.490056    0.000000    0.000000   -0.179712
   10.900000    1.759176    1.470109    1.576642    0.000000    0.000000   -0.180430
   11.000000    1.817087    1.582622    1.607394    0.000000    0.000000   -0.208477
   11.100000    1.753183    1.515720    1.657396    0.000000    0.000000   -0.137246
   11.200000    1.692281    1.511685    1.501204    0.000000    0.000000   -0.097225
   11.300000    1.717105    1.515478    1.655706    0.000000    0.000000   -0.134958
   11.400000    1.720871    1.605663    1.787996    0.000000    0.000000   -0.149674
   11.500000    1.473066    1.442525    1.736818    0.000000    0.000000   -0.241387
   12.000000    1.681312    1.513795    1.678545    0.000000    0.000000   -0.100425
   12.500000    1.765123    1.967256    1.870981    0.000000    0.000000   -0.060023
   13.000000    1.899547    2.097492    1.852953    0.000000    0.000000   -0.011382
   13.500000    2.032179    2.327775    2.176164    0.000000    0.000000    0.052307
   14.000000    2.444811    3.021088    2.998943    0.000000    0.000000    0.225264
   14.500000    2.761686    2.981059    2.763929    0.000000    0.000000    0.035370
   15.000000    2.599306    2.696045    3.042090    0.000000    0.000000   -0.101893
   15.500000    2.488257    2.222098    2.201860    0.000000    0.000000   -0.180584
   16.000000    1.948454    2.085005    2.060903    0.000000    0.000000    0.032405
   16.500000    2.015311    1.939679    2.022452    0.000000    0.000000   -0.006428
   17.000000    2.115232    1.985759    2.034647    0.000000    0.000000   -0.034891
   17.500000    1.728209    1.655344    1.650445    0.000000    0.000000   -0.042861
   18.000000    1.324367    1.494271    1.314830    0.000000    0.000000   -0.010539
   18.500000    1.072685    1.102152    1.123377    0.000000    0.000000   -0.024121
   19.000000    1.114885    1.169962    1.073605    0.000000    0.000000    0.016966
   19.500000    0.900320    0.862979    0.924972    0.000000    0.000000    0.028541
   20.000000    0.821252    0.832788    0.817040    0.000000    0.000000    0.020578
   20.500000    0.698808    0.713902    0.752886    0.000000    0.000000    0.027453
   21.000000    0.636337    0.586689    0.619811    0.000000    0.000000   -0.020973
   21.500000    0.639288    0.617533    0.671638    0.000000    0.000000    0.008461
   22.000000    0.675476    0.605389    0.644027    0.000000    0.000000   -0.030672
   22.500000    0.595648    0.586895    0.705833    0.000000    0.000000   -0.013310
```

Every transition under 30 eV was moved up by the 1.310 eV that brings the gap to HSE06's, with its dipole kept, and ε₁ was found again. That takes the mean static permittivity from 2.79 to 2.53, with principal values from 2.33 to 2.66.

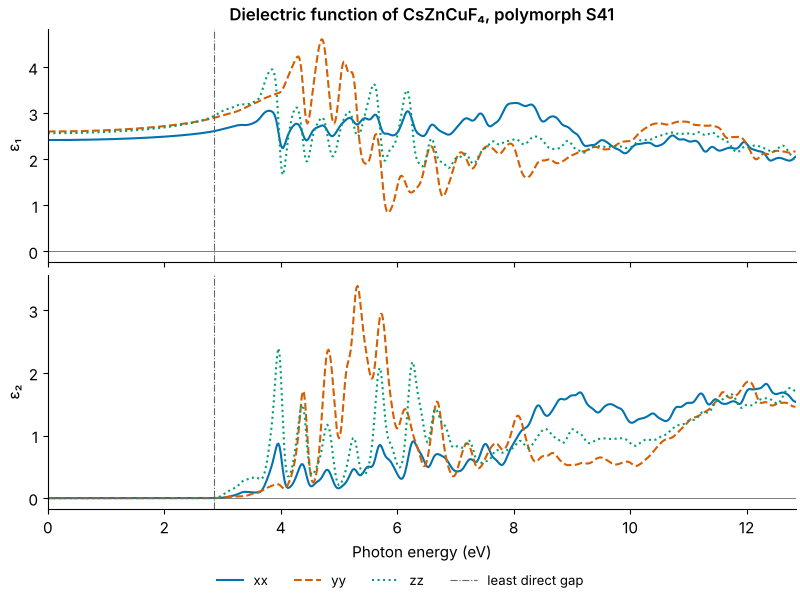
The real (top) and imaginary (bottom) diagonal parts of the dielectric tensor from independent transitions in r²SCAN+rVV10, moved up by 1.31 eV to HSE06's gap, smoothed by 0.05 eV.

The table gives the tensor that results, in the axes above, each value as a mean over 0.02 eV. The complex index is n + ik = √ε, the absorption coefficient is α = 4πk/λ, and the reflectance face on is |(√ε − 1)/(√ε + 1)|². In the table n, k and α are those of the mean of the tensor's diagonal, and R is the mean over its three principal polarisations.

| Energy (eV) | ε₁ xx | ε₁ yy | ε₁ zz | ε₁ xz | ε₂ xx | ε₂ yy | ε₂ zz | ε₂ xz | n | k | α (1/µm) | R (%) |
| --- | --- | --- | --- | --- | --- | --- | --- | --- | --- | --- | --- | --- |
| 0.0 | 2.42 | 2.61 | 2.57 | 0.14 | 0.00 | 0.00 | 0.00 | 0.00 | 1.591 | 0.000 | 0.00 | 5.2 |
| 0.5 | 2.42 | 2.61 | 2.58 | 0.15 | 0.00 | 0.00 | 0.00 | 0.00 | 1.593 | 0.000 | 0.00 | 5.2 |
| 1.0 | 2.44 | 2.63 | 2.60 | 0.15 | 0.00 | 0.00 | 0.00 | 0.00 | 1.599 | 0.000 | 0.00 | 5.3 |
| 1.5 | 2.46 | 2.67 | 2.63 | 0.17 | 0.00 | 0.00 | 0.00 | 0.00 | 1.608 | 0.000 | 0.00 | 5.4 |
| 1.9 | 2.49 | 2.71 | 2.68 | 0.19 | 0.00 | 0.00 | 0.00 | 0.00 | 1.620 | 0.000 | 0.00 | 5.6 |
| 2.0 | 2.49 | 2.72 | 2.69 | 0.19 | 0.00 | 0.00 | 0.00 | 0.00 | 1.624 | 0.000 | 0.00 | 5.7 |
| 2.1 | 2.50 | 2.74 | 2.71 | 0.20 | 0.00 | 0.00 | 0.00 | 0.00 | 1.628 | 0.000 | 0.00 | 5.7 |
| 2.2 | 2.51 | 2.75 | 2.73 | 0.21 | 0.00 | 0.00 | 0.00 | 0.00 | 1.633 | 0.000 | 0.00 | 5.8 |
| 2.3 | 2.52 | 2.77 | 2.75 | 0.21 | 0.00 | 0.00 | 0.00 | 0.00 | 1.637 | 0.000 | 0.00 | 5.8 |
| 2.4 | 2.54 | 2.79 | 2.77 | 0.22 | 0.00 | 0.00 | 0.00 | 0.00 | 1.643 | 0.000 | 0.00 | 5.9 |
| 2.5 | 2.55 | 2.81 | 2.80 | 0.23 | 0.00 | 0.00 | 0.00 | 0.00 | 1.649 | 0.000 | 0.00 | 6.0 |
| 2.6 | 2.56 | 2.83 | 2.83 | 0.25 | 0.00 | 0.00 | 0.00 | 0.00 | 1.656 | 0.000 | 0.00 | 6.1 |
| 2.7 | 2.58 | 2.86 | 2.87 | 0.26 | 0.00 | 0.00 | 0.00 | 0.00 | 1.664 | 0.000 | 0.00 | 6.2 |
| 2.8 | 2.60 | 2.88 | 2.91 | 0.28 | 0.00 | 0.00 | 0.00 | 0.00 | 1.673 | 0.000 | 0.00 | 6.3 |
| 2.9 | 2.63 | 2.92 | 2.98 | 0.31 | 0.00 | 0.00 | 0.00 | 0.00 | 1.685 | 0.001 | 0.02 | 6.5 |
| 3.0 | 2.66 | 2.96 | 3.06 | 0.35 | 0.01 | 0.01 | 0.05 | 0.01 | 1.700 | 0.006 | 0.18 | 6.7 |
| 3.1 | 2.69 | 2.99 | 3.10 | 0.38 | 0.02 | 0.02 | 0.11 | 0.04 | 1.711 | 0.015 | 0.48 | 6.9 |
| 3.2 | 2.72 | 3.02 | 3.13 | 0.41 | 0.04 | 0.03 | 0.16 | 0.07 | 1.720 | 0.022 | 0.70 | 7.0 |
| 3.3 | 2.76 | 3.07 | 3.22 | 0.46 | 0.08 | 0.03 | 0.23 | 0.12 | 1.737 | 0.032 | 1.06 | 7.2 |
| 3.4 | 2.74 | 3.13 | 3.18 | 0.42 | 0.10 | 0.03 | 0.30 | 0.16 | 1.737 | 0.042 | 1.44 | 7.3 |
| 3.5 | 2.77 | 3.20 | 3.23 | 0.44 | 0.09 | 0.07 | 0.31 | 0.15 | 1.752 | 0.044 | 1.58 | 7.5 |
| 3.6 | 2.82 | 3.24 | 3.26 | 0.48 | 0.09 | 0.10 | 0.36 | 0.16 | 1.764 | 0.052 | 1.88 | 7.7 |
| 3.7 | 3.02 | 3.32 | 3.58 | 0.72 | 0.13 | 0.12 | 0.24 | 0.15 | 1.819 | 0.045 | 1.69 | 8.4 |
| 3.8 | 3.07 | 3.37 | 3.95 | 0.86 | 0.37 | 0.18 | 0.76 | 0.49 | 1.864 | 0.117 | 4.50 | 9.2 |
| 3.9 | 3.00 | 3.42 | 3.95 | 0.80 | 0.64 | 0.21 | 1.49 | 0.93 | 1.871 | 0.209 | 8.26 | 9.9 |
| 4.0 | 1.83 | 3.41 | 0.43 | -1.20 | 0.87 | 0.22 | 2.49 | 1.40 | 1.436 | 0.414 | 16.80 | 13.7 |
| 4.1 | 2.51 | 3.75 | 2.34 | -0.10 | 0.11 | 0.13 | 0.22 | 0.12 | 1.694 | 0.045 | 1.87 | 6.6 |
| 4.2 | 2.71 | 4.01 | 3.00 | 0.25 | 0.19 | 0.38 | 0.44 | 0.25 | 1.803 | 0.093 | 3.96 | 8.3 |
| 4.3 | 2.80 | 4.28 | 3.20 | 0.36 | 0.42 | 0.86 | 1.10 | 0.65 | 1.863 | 0.213 | 9.28 | 9.8 |
| 4.4 | 2.41 | 2.93 | 2.01 | -0.35 | 0.72 | 3.00 | 2.06 | 1.18 | 1.669 | 0.578 | 25.76 | 12.0 |
| 4.5 | 2.53 | 2.98 | 2.25 | -0.21 | 0.12 | 0.17 | 0.24 | 0.12 | 1.610 | 0.055 | 2.49 | 5.5 |
| 4.6 | 2.72 | 3.97 | 2.76 | 0.07 | 0.27 | 0.25 | 0.48 | 0.29 | 1.777 | 0.094 | 4.37 | 8.0 |
| 4.7 | 2.75 | 4.76 | 2.96 | 0.15 | 0.26 | 1.13 | 0.60 | 0.33 | 1.877 | 0.177 | 8.42 | 9.5 |
| 4.8 | 2.62 | 3.77 | 2.53 | -0.11 | 0.54 | 2.73 | 1.39 | 0.79 | 1.778 | 0.437 | 21.26 | 10.6 |
| 4.9 | 2.44 | 2.38 | 1.86 | -0.49 | 0.26 | 1.95 | 0.68 | 0.33 | 1.525 | 0.315 | 15.66 | 6.7 |
| 5.0 | 2.71 | 3.30 | 2.56 | -0.09 | 0.13 | 0.66 | 0.11 | 0.03 | 1.694 | 0.089 | 4.51 | 6.8 |
| 5.1 | 2.82 | 4.53 | 2.92 | 0.10 | 0.22 | 2.13 | 0.39 | 0.20 | 1.867 | 0.244 | 12.63 | 9.8 |
| 5.2 | 2.96 | 3.75 | 3.17 | 0.19 | 0.39 | 1.87 | 0.82 | 0.45 | 1.837 | 0.279 | 14.71 | 9.8 |
| 5.3 | 2.65 | 3.15 | 2.24 | -0.38 | 0.43 | 3.88 | 0.85 | 0.40 | 1.712 | 0.503 | 27.01 | 10.7 |
| 5.4 | 2.93 | 1.89 | 2.74 | -0.09 | 0.35 | 2.65 | 0.31 | 0.04 | 1.623 | 0.340 | 18.62 | 9.1 |
| 5.5 | 2.87 | 1.81 | 3.22 | 0.27 | 0.63 | 2.24 | 0.46 | 0.06 | 1.657 | 0.335 | 18.69 | 9.1 |
| 5.6 | 3.02 | 2.59 | 3.81 | 0.61 | 0.46 | 1.70 | 1.06 | 0.62 | 1.796 | 0.299 | 16.99 | 9.6 |
| 5.7 | 2.80 | 2.31 | 2.87 | -0.14 | 1.12 | 3.19 | 2.89 | 1.67 | 1.767 | 0.680 | 39.27 | 14.4 |
| 5.8 | 2.59 | 0.61 | 1.86 | -0.82 | 0.57 | 2.49 | 0.95 | 0.27 | 1.385 | 0.483 | 28.40 | 10.0 |
| 5.9 | 2.49 | 0.97 | 2.24 | -0.26 | 0.59 | 1.53 | 0.99 | 0.20 | 1.426 | 0.364 | 21.76 | 6.9 |
| 6.0 | 2.54 | 1.44 | 2.46 | -0.11 | 0.39 | 0.88 | 0.48 | 0.10 | 1.479 | 0.197 | 12.00 | 4.8 |
| 6.1 | 2.85 | 1.69 | 3.16 | 0.16 | 0.23 | 1.38 | 0.46 | 0.20 | 1.616 | 0.212 | 13.14 | 7.2 |
| 6.2 | 3.12 | 1.22 | 3.73 | 0.25 | 0.66 | 1.27 | 1.62 | 0.78 | 1.677 | 0.353 | 22.17 | 9.1 |
| 6.3 | 2.54 | 1.33 | 1.74 | -0.67 | 0.94 | 0.88 | 1.99 | 0.66 | 1.437 | 0.443 | 28.26 | 7.9 |
| 6.4 | 2.53 | 1.38 | 1.85 | -0.49 | 0.77 | 0.65 | 1.63 | 0.60 | 1.430 | 0.356 | 23.08 | 6.4 |
| 6.5 | 2.48 | 2.09 | 1.87 | -0.61 | 0.44 | 0.44 | 0.72 | 0.23 | 1.477 | 0.181 | 11.90 | 4.7 |
| 6.6 | 2.89 | 2.37 | 2.86 | -0.02 | 0.64 | 1.15 | 1.38 | 0.48 | 1.676 | 0.314 | 21.04 | 8.0 |
| 6.7 | 2.65 | 1.58 | 1.93 | -0.57 | 0.73 | 1.85 | 1.39 | 0.45 | 1.500 | 0.441 | 29.94 | 8.4 |
| 6.8 | 2.60 | 1.13 | 2.03 | -0.43 | 0.66 | 0.72 | 1.19 | 0.41 | 1.419 | 0.302 | 20.79 | 5.4 |
| 6.9 | 2.52 | 1.50 | 1.73 | -0.65 | 0.53 | 0.45 | 0.89 | 0.28 | 1.402 | 0.222 | 15.54 | 4.4 |
| 7.0 | 2.68 | 2.03 | 2.13 | -0.49 | 0.41 | 0.28 | 0.81 | 0.18 | 1.519 | 0.165 | 11.73 | 4.9 |
| 7.1 | 2.81 | 2.20 | 2.03 | -0.49 | 0.40 | 0.67 | 0.74 | 0.17 | 1.544 | 0.195 | 14.04 | 5.4 |
| 7.2 | 2.93 | 1.98 | 2.18 | -0.46 | 0.59 | 0.97 | 0.96 | 0.24 | 1.561 | 0.269 | 19.62 | 6.2 |
| 7.3 | 2.78 | 1.72 | 1.81 | -0.63 | 0.62 | 0.63 | 0.82 | 0.19 | 1.469 | 0.235 | 17.41 | 5.0 |
| 7.4 | 3.04 | 2.06 | 2.10 | -0.49 | 0.56 | 0.42 | 0.48 | 0.01 | 1.557 | 0.156 | 11.67 | 5.1 |
| 7.5 | 2.96 | 2.29 | 2.21 | -0.49 | 0.98 | 0.58 | 0.62 | 0.14 | 1.594 | 0.228 | 17.31 | 6.0 |
| 7.6 | 2.65 | 2.25 | 2.35 | -0.47 | 0.71 | 0.80 | 0.59 | 0.08 | 1.570 | 0.224 | 17.22 | 5.7 |
| 7.7 | 2.79 | 2.18 | 2.36 | -0.54 | 0.70 | 0.95 | 0.87 | 0.16 | 1.586 | 0.265 | 20.71 | 6.4 |
| 7.8 | 2.98 | 2.14 | 2.35 | -0.58 | 0.49 | 0.72 | 0.71 | 0.07 | 1.590 | 0.201 | 15.89 | 5.9 |
| 7.9 | 3.24 | 2.34 | 2.43 | -0.64 | 0.69 | 0.86 | 0.81 | -0.02 | 1.651 | 0.238 | 19.04 | 6.8 |
| 8.0 | 3.21 | 2.36 | 2.46 | -0.55 | 0.83 | 1.19 | 0.75 | -0.08 | 1.660 | 0.278 | 22.58 | 7.3 |
| 8.1 | 3.22 | 1.84 | 2.41 | -0.59 | 1.01 | 1.31 | 0.90 | -0.11 | 1.612 | 0.333 | 27.31 | 7.3 |
| 8.2 | 3.15 | 1.62 | 2.29 | -0.60 | 1.11 | 0.96 | 0.78 | -0.18 | 1.564 | 0.304 | 25.27 | 6.3 |
| 8.3 | 3.26 | 1.65 | 2.48 | -0.49 | 1.20 | 0.64 | 0.79 | -0.11 | 1.593 | 0.275 | 23.15 | 6.3 |
| 8.4 | 3.14 | 1.95 | 2.51 | -0.67 | 1.50 | 0.55 | 0.99 | -0.18 | 1.622 | 0.311 | 26.52 | 6.8 |
| 8.5 | 2.79 | 1.99 | 2.46 | -0.67 | 1.34 | 0.70 | 1.11 | -0.15 | 1.588 | 0.331 | 28.55 | 6.7 |
| 8.6 | 2.93 | 2.05 | 2.26 | -0.68 | 1.29 | 0.65 | 1.07 | -0.44 | 1.585 | 0.316 | 27.56 | 6.4 |
| 8.7 | 2.92 | 1.90 | 2.24 | -0.54 | 1.43 | 0.73 | 0.93 | -0.55 | 1.568 | 0.329 | 29.03 | 6.3 |
| 8.8 | 2.79 | 1.93 | 2.20 | -0.42 | 1.64 | 0.57 | 0.92 | -0.64 | 1.554 | 0.335 | 29.91 | 6.3 |
| 8.9 | 2.76 | 1.99 | 2.46 | -0.25 | 1.54 | 0.51 | 0.91 | -0.54 | 1.582 | 0.311 | 28.08 | 6.5 |
| 9.0 | 2.64 | 2.09 | 2.35 | -0.31 | 1.71 | 0.56 | 1.20 | -0.63 | 1.579 | 0.366 | 33.39 | 7.0 |
| 9.1 | 2.60 | 2.16 | 2.22 | -0.24 | 1.58 | 0.51 | 0.97 | -0.60 | 1.561 | 0.328 | 30.21 | 6.5 |
| 9.2 | 2.24 | 2.16 | 2.09 | 0.01 | 1.61 | 0.59 | 0.97 | -0.55 | 1.512 | 0.349 | 32.53 | 6.3 |
| 9.3 | 2.34 | 2.24 | 2.24 | -0.05 | 1.47 | 0.58 | 0.88 | -0.50 | 1.541 | 0.318 | 29.96 | 6.3 |
| 9.4 | 2.29 | 2.29 | 2.31 | 0.01 | 1.41 | 0.66 | 0.96 | -0.57 | 1.551 | 0.326 | 31.06 | 6.5 |
| 9.5 | 2.48 | 2.23 | 2.28 | 0.10 | 1.41 | 0.68 | 0.97 | -0.48 | 1.562 | 0.326 | 31.42 | 6.6 |
| 9.6 | 2.40 | 2.23 | 2.26 | 0.14 | 1.47 | 0.60 | 0.91 | -0.42 | 1.549 | 0.321 | 31.20 | 6.4 |
| 9.7 | 2.30 | 2.27 | 2.29 | 0.16 | 1.51 | 0.53 | 0.95 | -0.31 | 1.545 | 0.322 | 31.67 | 6.4 |
| 9.8 | 2.25 | 2.35 | 2.29 | 0.20 | 1.40 | 0.52 | 0.92 | -0.23 | 1.546 | 0.305 | 30.34 | 6.2 |
| 9.9 | 2.09 | 2.38 | 2.25 | 0.05 | 1.36 | 0.58 | 0.96 | -0.15 | 1.529 | 0.316 | 31.69 | 6.1 |
| 10.0 | 2.21 | 2.38 | 2.24 | 0.00 | 1.18 | 0.58 | 0.88 | -0.23 | 1.537 | 0.287 | 29.04 | 5.8 |
| 10.1 | 2.36 | 2.50 | 2.37 | 0.06 | 1.23 | 0.48 | 0.80 | -0.33 | 1.574 | 0.265 | 27.13 | 6.2 |
| 10.2 | 2.33 | 2.61 | 2.42 | 0.17 | 1.25 | 0.55 | 0.90 | -0.30 | 1.590 | 0.283 | 29.23 | 6.6 |
| 10.3 | 2.35 | 2.69 | 2.39 | 0.18 | 1.29 | 0.64 | 0.95 | -0.25 | 1.601 | 0.300 | 31.31 | 6.8 |
| 10.4 | 2.33 | 2.79 | 2.46 | 0.19 | 1.42 | 0.76 | 0.93 | -0.21 | 1.620 | 0.320 | 33.73 | 7.3 |
| 10.5 | 2.34 | 2.80 | 2.55 | 0.19 | 1.26 | 0.86 | 0.97 | -0.08 | 1.631 | 0.315 | 33.53 | 7.2 |
| 10.6 | 2.38 | 2.76 | 2.57 | 0.15 | 1.18 | 0.97 | 0.97 | -0.06 | 1.634 | 0.317 | 34.07 | 7.2 |
| 10.7 | 2.54 | 2.78 | 2.57 | 0.11 | 1.25 | 0.99 | 1.07 | -0.09 | 1.655 | 0.333 | 36.12 | 7.6 |
| 10.8 | 2.42 | 2.83 | 2.54 | 0.10 | 1.52 | 1.05 | 1.20 | -0.04 | 1.657 | 0.379 | 41.49 | 8.1 |
| 10.9 | 2.47 | 2.84 | 2.57 | 0.06 | 1.44 | 1.15 | 1.18 | -0.12 | 1.664 | 0.378 | 41.71 | 8.1 |
| 11.0 | 2.40 | 2.85 | 2.60 | 0.10 | 1.54 | 1.23 | 1.26 | -0.06 | 1.667 | 0.402 | 44.84 | 8.4 |
| 11.1 | 2.45 | 2.74 | 2.53 | -0.01 | 1.51 | 1.29 | 1.22 | -0.12 | 1.655 | 0.404 | 45.48 | 8.2 |
| 11.2 | 2.36 | 2.74 | 2.61 | 0.15 | 1.69 | 1.32 | 1.35 | -0.10 | 1.662 | 0.437 | 49.64 | 8.8 |
| 11.3 | 2.07 | 2.73 | 2.48 | 0.12 | 1.52 | 1.38 | 1.36 | -0.11 | 1.618 | 0.439 | 50.25 | 8.3 |
| 11.4 | 2.35 | 2.77 | 2.63 | 0.10 | 1.50 | 1.42 | 1.37 | -0.01 | 1.663 | 0.430 | 49.71 | 8.6 |
| 11.5 | 2.16 | 2.67 | 2.48 | 0.08 | 1.57 | 1.51 | 1.57 | 0.04 | 1.632 | 0.474 | 55.26 | 8.8 |
| 11.6 | 2.20 | 2.51 | 2.42 | 0.03 | 1.51 | 1.84 | 1.58 | 0.05 | 1.622 | 0.506 | 59.53 | 9.0 |
| 11.7 | 2.27 | 2.49 | 2.37 | 0.03 | 1.48 | 1.56 | 1.67 | 0.11 | 1.616 | 0.486 | 57.68 | 8.7 |
| 11.8 | 2.25 | 2.49 | 2.16 | -0.15 | 1.55 | 1.64 | 1.61 | 0.01 | 1.598 | 0.500 | 59.78 | 8.7 |
| 11.9 | 2.33 | 2.55 | 2.21 | -0.15 | 1.40 | 1.73 | 1.35 | -0.14 | 1.606 | 0.465 | 56.04 | 8.3 |
| 12.0 | 2.37 | 2.36 | 2.28 | -0.04 | 1.77 | 1.85 | 1.53 | -0.19 | 1.617 | 0.531 | 64.54 | 9.3 |
| 12.1 | 2.24 | 2.10 | 2.32 | 0.01 | 1.69 | 1.84 | 1.43 | -0.15 | 1.578 | 0.523 | 64.18 | 8.9 |
| 12.2 | 2.18 | 1.99 | 2.32 | 0.02 | 1.76 | 1.50 | 1.56 | -0.19 | 1.558 | 0.515 | 63.65 | 8.5 |
| 12.3 | 2.22 | 2.17 | 2.27 | 0.00 | 1.81 | 1.57 | 1.58 | -0.17 | 1.578 | 0.523 | 65.20 | 8.8 |
| 12.4 | 1.90 | 2.09 | 2.18 | 0.12 | 1.75 | 1.52 | 1.64 | -0.13 | 1.531 | 0.535 | 67.27 | 8.6 |
| 12.5 | 2.01 | 2.20 | 2.17 | 0.05 | 1.69 | 1.52 | 1.50 | -0.09 | 1.545 | 0.508 | 64.39 | 8.3 |
| 12.6 | 2.05 | 2.17 | 2.37 | 0.00 | 1.72 | 1.54 | 1.58 | -0.12 | 1.568 | 0.514 | 65.61 | 8.6 |
| 12.7 | 2.01 | 2.18 | 2.22 | 0.01 | 1.69 | 1.55 | 1.77 | -0.15 | 1.556 | 0.536 | 69.05 | 8.8 |
| 12.8 | 1.99 | 2.19 | 1.99 | 0.05 | 1.50 | 1.44 | 1.77 | -0.23 | 1.524 | 0.515 | 66.85 | 8.2 |
| 13.0 | 2.09 | 2.32 | 2.10 | 0.19 | 1.72 | 1.49 | 1.39 | -0.11 | 1.553 | 0.494 | 65.13 | 8.2 |
| 13.5 | 2.18 | 2.55 | 2.33 | 0.15 | 1.79 | 1.50 | 1.60 | -0.05 | 1.615 | 0.505 | 69.09 | 9.0 |
| 14.0 | 2.09 | 2.28 | 2.15 | 0.23 | 1.82 | 1.78 | 1.70 | 0.15 | 1.578 | 0.560 | 79.51 | 9.3 |
| 14.5 | 1.97 | 2.34 | 2.21 | 0.08 | 1.97 | 2.17 | 2.00 | 0.09 | 1.606 | 0.638 | 93.71 | 10.8 |
| 15.0 | 1.78 | 2.43 | 2.38 | 0.23 | 2.43 | 3.02 | 2.43 | 0.06 | 1.676 | 0.783 | 119.07 | 13.8 |
| 15.5 | 1.70 | 1.31 | 1.63 | -0.09 | 2.78 | 3.20 | 3.15 | 0.31 | 1.575 | 0.967 | 151.84 | 16.7 |
| 16.0 | 1.30 | 1.05 | 1.27 | -0.13 | 2.97 | 3.12 | 3.14 | 0.34 | 1.502 | 1.025 | 166.21 | 17.8 |
| 16.5 | 0.75 | 0.27 | 0.23 | -0.11 | 2.70 | 2.38 | 2.53 | -0.11 | 1.223 | 1.038 | 173.64 | 19.0 |
| 17.0 | 0.48 | 0.47 | 0.38 | -0.03 | 2.33 | 2.23 | 2.04 | 0.00 | 1.159 | 0.949 | 163.50 | 16.7 |
| 17.5 | 0.39 | 0.29 | 0.47 | -0.02 | 2.37 | 2.17 | 2.07 | -0.06 | 1.143 | 0.962 | 170.71 | 17.2 |
| 18.0 | 0.21 | 0.22 | 0.23 | 0.03 | 2.42 | 2.09 | 2.09 | 0.01 | 1.103 | 0.998 | 182.04 | 18.6 |
| 18.5 | -0.21 | 0.00 | -0.05 | -0.04 | 1.83 | 1.83 | 1.95 | -0.03 | 0.943 | 0.990 | 185.56 | 20.7 |
| 19.0 | -0.33 | -0.20 | -0.26 | 0.02 | 1.58 | 1.62 | 1.53 | 0.02 | 0.817 | 0.965 | 185.79 | 22.8 |
| 19.5 | -0.14 | -0.28 | -0.07 | -0.02 | 1.21 | 1.24 | 1.26 | 0.00 | 0.735 | 0.839 | 165.90 | 20.9 |
| 20.0 | -0.04 | -0.11 | -0.06 | 0.01 | 1.11 | 1.07 | 1.20 | -0.09 | 0.728 | 0.773 | 156.79 | 18.8 |
| 20.5 | -0.02 | -0.09 | -0.08 | 0.05 | 1.01 | 0.97 | 0.96 | 0.02 | 0.677 | 0.725 | 150.54 | 18.9 |
| 21.0 | 0.01 | 0.05 | 0.03 | 0.05 | 0.89 | 0.88 | 0.84 | -0.01 | 0.670 | 0.650 | 138.24 | 16.6 |
| 21.5 | 0.07 | 0.04 | 0.10 | -0.01 | 0.82 | 0.76 | 0.83 | 0.00 | 0.661 | 0.606 | 132.12 | 15.5 |
| 22.0 | 0.10 | 0.05 | 0.12 | -0.02 | 0.71 | 0.68 | 0.67 | 0.03 | 0.626 | 0.551 | 122.76 | 15.1 |
| 22.5 | 0.20 | 0.21 | 0.23 | 0.01 | 0.62 | 0.63 | 0.65 | -0.01 | 0.665 | 0.476 | 108.65 | 11.3 |
| 23.0 | 0.33 | 0.27 | 0.32 | -0.03 | 0.67 | 0.59 | 0.65 | -0.01 | 0.711 | 0.449 | 104.57 | 9.2 |
| 23.5 | 0.29 | 0.31 | 0.33 | 0.01 | 0.66 | 0.62 | 0.64 | -0.01 | 0.713 | 0.449 | 106.83 | 9.0 |

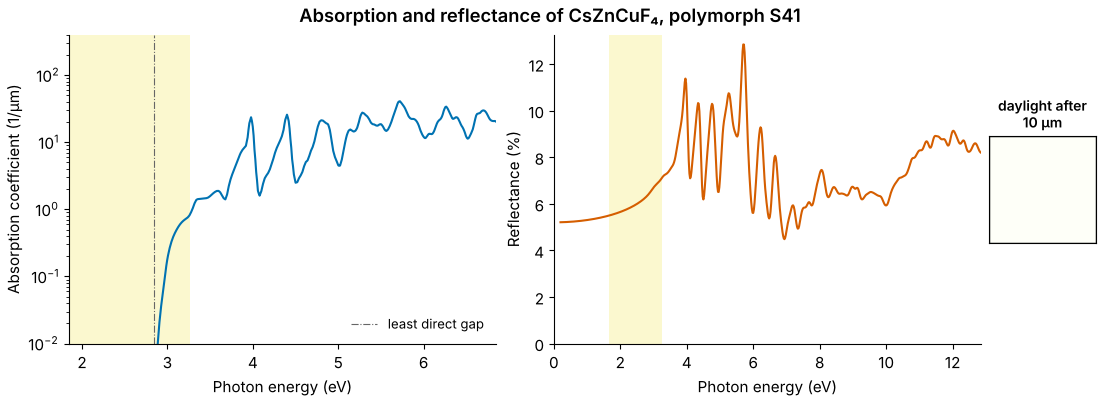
The absorption coefficient of the mean permittivity (left), and the reflectance face on as a mean over polarisations, smoothed by 0.05 eV (middle), moved up by 1.31 eV to HSE06's gap. Yellow marks the visible range. The square is the colour of daylight after 10 µm of the crystal, with no loss to reflection.

Daylight that has passed 10 µm of the crystal has the CIELAB coordinates L* 100, a* -2, b* 4, which is colourless. With no shift it has L* 1, a* 5, b* 1, which is black. Daylight and the eye are the CIE's standards, D65 and the observer of 1931. Excitons, which are left out, absorb below the gap, and so could colour it.

These are the most prominent peaks of the mean ε₂ between bands below 13 eV, after smoothing by 0.1 eV. The shares are those of the transitions within 0.25 eV of each, by the shells on which they start and end.

| Energy (eV) | ε₂ | Largest shares |
| --- | --- | --- |
| 3.94 | 0.82 | Cu d → Cu d 33%, Cu d → F p 19% and Cu d → Cu s 12% |
| 4.36 | 0.89 | Cu d → Cu d 28%, Cu d → F p 19% and Cu d → Cu p 13% |
| 4.82 | 1.03 | Cu d → Cu d 20%, Cu d → F p 19% and Cu d → Cu p 15% |
| 5.72 | 1.59 | Cu d → F p 19%, Cu d → Cu p 16% and Cu d → Cu d 16% |
| 6.26 | 1.17 | Cu d → Cu p 18%, Cu d → F p 17% and Cu d → Cu d 12% |
| 6.68 | 1.04 | Cu d → F p 15%, Cu d → Cu p 15% and Cu d → Cu d 10% |

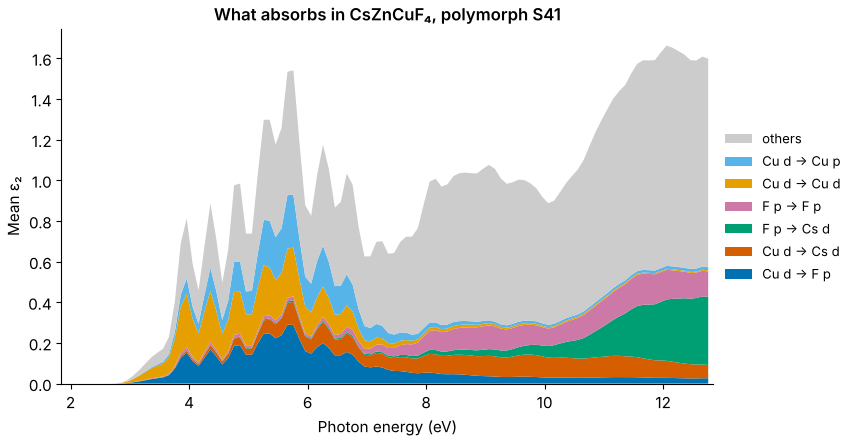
The mean ε₂, moved up by 1.31 eV to HSE06's gap, smoothed by 0.1 eV and split by the shells on which its transitions start and end. The shares are those at the coarser mesh's points, by the states' weights in the atoms' spheres.

#### Energy loss and films

A fast electron loses energy in proportion to −Im(1/ε), which peaks at a plasmon, where ε₁ passes through zero. A peak at which ε₁ stays far from zero comes from transitions between bands, and the main plasmon can lie above the range shown. Local fields, which are left out, move such peaks, and transitions above 30 eV count here only by their static part. The curve is highest near the end of its range, and isn't reliable there, since local fields can damp such a rise strongly and the calculated bands are running out.

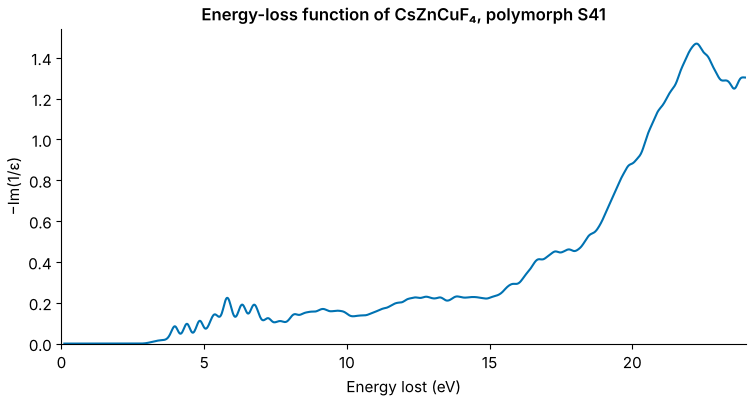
The loss function of the mean permittivity, as fast electrons would see it at small angles, moved up by 1.31 eV to HSE06's gap, smoothed by 0.1 eV.

| Peak (eV) | −Im(1/ε) | ε₁ there | ε₂ there |
| --- | --- | --- | --- |
| 22.26 | 1.47 | 0.17 | 0.64 |

A free-standing film of thickness d passes the share |(1 − r²) e^(iδ) / (1 − r² e^(2iδ))|² of the light, with r = (√ε − 1)/(√ε + 1) and δ = 2π √ε d/λ. The table gives it in %, for the mean permittivity.

| Wavelength (nm) | 50 nm | 200 nm | 1000 nm |
| --- | --- | --- | --- |
| 193 | 36.1 | 1.8 | 0.0 |
| 248 | 67.7 | 35.3 | 0.9 |
| 355 | 69.4 | 70.3 | 18.6 |
| 405 | 75.8 | 76.7 | 55.0 |
| 486 | 82.6 | 81.7 | 91.3 |
| 589 | 87.0 | 97.3 | 79.7 |
| 656 | 89.0 | 100.0 | 99.1 |
| 1064 | 95.3 | 82.3 | 100.0 |
| 1550 | 97.7 | 82.1 | 99.2 |
| 2500 | 99.1 | 89.3 | 88.2 |

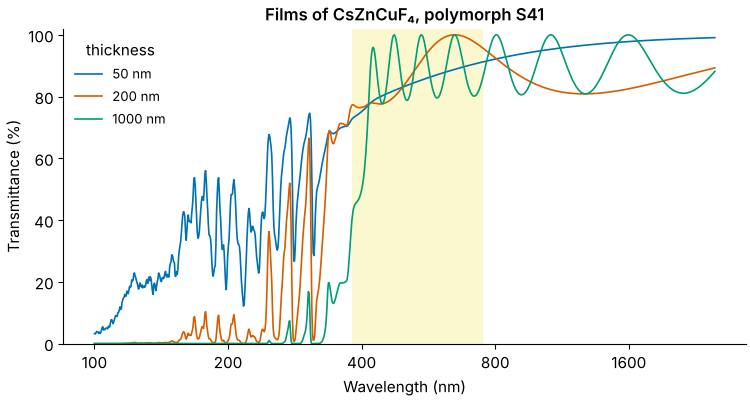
The transmittance of free-standing films of fine grains, with their interference fringes, moved up by 1.31 eV to HSE06's gap. Yellow marks the visible range.

#### Refractive index

Under the gap the principal indices are the roots of the tensor's eigenvalues, and the birefringence is the greatest less the least. The lattice's part, which lowers the index in the infrared, is left out.

| Wavelength (nm) | Least | Middle | Greatest | Mean | Birefringence |
| --- | --- | --- | --- | --- | --- |
| 486 | 1.553 | 1.679 | 1.720 | 1.651 | 0.167 |
| 589 | 1.544 | 1.655 | 1.683 | 1.627 | 0.139 |
| 656 | 1.540 | 1.646 | 1.671 | 1.619 | 0.130 |
| 1064 | 1.532 | 1.626 | 1.644 | 1.601 | 0.112 |
| 1550 | 1.529 | 1.620 | 1.636 | 1.595 | 0.107 |
| 2500 | 1.528 | 1.617 | 1.633 | 1.592 | 0.104 |
| 5000 | 1.527 | 1.615 | 1.631 | 1.591 | 0.103 |

The Abbe number is (n₅₈₉ − 1)/(n₄₈₆ − n₆₅₆) = 0.6272/0.03177 = 20. Infrared phonons and excitons, which are missing, would both lower it.

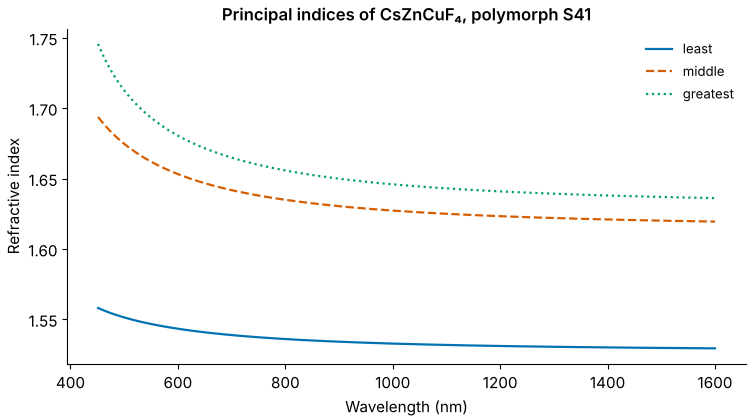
The three principal refractive indices where the crystal doesn't absorb by direct transitions, moved up by 1.31 eV to HSE06's gap. The lattice's part is left out.

Up to 2.13 eV the mean permittivity fits Sellmeier's form n² = 1.9727 + 0.5596 λ²/(λ² − 0.06082), with λ in µm, and misses by 4.9e-05 as a root mean square. From it come the group index, n − λ dn/dλ, and the dispersion of the group velocity, λ³/(2πc²) d²n/dλ². The lattice's part, which turns the dispersion negative in the infrared, is left out.

| Wavelength (nm) | Index | Group index | Dispersion (fs²/mm) |
| --- | --- | --- | --- |
| 589 | 1.628 | 1.717 | 351 |
| 656 | 1.620 | 1.686 | 278 |
| 1064 | 1.601 | 1.622 | 127 |
| 1550 | 1.596 | 1.605 | 79 |
| 2500 | 1.593 | 1.597 | 47 |

#### Excitons

The gap is indirect, so this is the exciton between the two band edges, and not the one that light makes directly. The band structure's run gave the edges' curvatures along x, y and z, as inverse masses in units of the free electron's: 0.241, 0.000, 0.084 for holes and 1.480, 0.903, 0.945 for electrons. Their means are 0.108 and 1.109, so the reduced mass is μ = 1/(0.108 + 1.109) = 0.821. With the electronic permittivity ε = 2.53, the hydrogen model binds an exciton by 13.606 eV × μ/ε² = 1742 meV, at a radius of 0.529 Å × ε/μ = 1.6 Å. That radius is under 8 Å, the least at which the model is trusted here, so the number only says that the exciton is tightly bound.

#### As a solar absorber

A film of thickness d with a mirror behind it absorbs the share 1 − exp(−2αd) of each energy in the standard spectrum AM1.5G (ASTM G173, 1000 W/m²), which gives its short-circuit current J. Its dark current is taken as the emission of a perfect absorber with its gap of 2.8246 eV, without spin–orbit coupling, at 300 K: J₀ = 2πq (kT)³ (x² + 2x + 2) exp(−x)/(h³c²) = 1.18e-41 mA/cm², with q the electron's charge and x the gap over kT. So a weak edge lowers the current, and isn't allowed to raise the open-circuit voltage, V = kT ln(J/J₀ + 1)/q. The efficiency is the greatest power on the diode's curve, J × V × the fill factor, over the sunlight's. All the sunlight above the gap would give 2.9 mA/cm² and 6.8%, which is Shockley and Queisser's limit. Defects, reflection and transport are left out.

| Thickness (nm) | J (mA/cm²) | Share of the light above the gap (%) | V (V) | Fill factor | Efficiency (%) |
| --- | --- | --- | --- | --- | --- |
| 50 | 0.22 | 7 | 2.397 | 0.941 | 0.5 |
| 100 | 0.38 | 13 | 2.412 | 0.941 | 0.9 |
| 200 | 0.64 | 22 | 2.425 | 0.941 | 1.5 |
| 500 | 1.12 | 38 | 2.439 | 0.942 | 2.6 |
| 1000 | 1.51 | 52 | 2.447 | 0.942 | 3.5 |
| 2000 | 1.83 | 63 | 2.452 | 0.942 | 4.2 |
| 5000 | 2.13 | 73 | 2.456 | 0.942 | 4.9 |

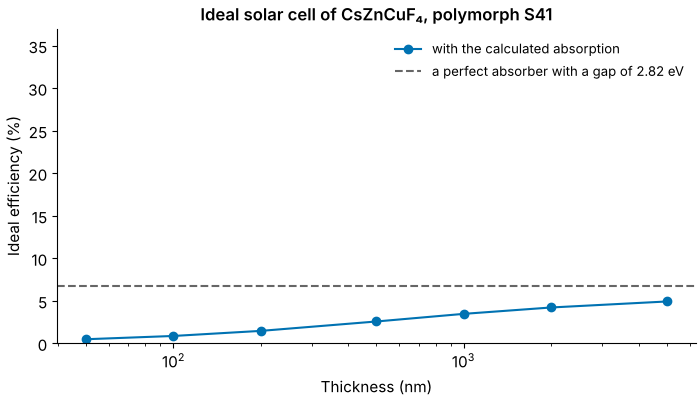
An ideal solar cell's efficiency against the film's thickness, with two passes of the light and a perfect absorber's dark current.

#### Error bars

Each value was found again from the coarser mesh's spectrum, and with the gap raised by its own error bar. Its error bar is the root of the sum of the two changes' squares. That covers the sampling of the Brillouin zone alone. The last column has each value with r²SCAN+rVV10's own gap, and so shows how much it hangs on the functional. Neither covers excitons, local fields or the lattice's motion.

|  | Finer mesh | Coarser mesh | Gap raised by its error bar | ± | With no shift |
| --- | --- | --- | --- | --- | --- |
| Mean electronic permittivity after the shift | 2.532 | 2.530 | 2.532 | 0.002 | 2.793 |
| Least principal permittivity | 2.332 | 2.331 | 2.332 | 0.001 | 2.498 |
| Greatest principal permittivity | 2.657 | 2.654 | 2.657 | 0.003 | 2.985 |
| Mean index at 589 nm | 1.6272 | 1.6268 | 1.6270 | 0.0004 | – |
| Birefringence at 589 nm without local fields | 0.1389 | 0.1388 | 0.1388 | 0.0002 | – |
| Abbe number | 19.7 | 19.6 | 19.8 | 0.2 | – |
| Energy at which absorption first reaches 1 per µm (eV) | 3.291 | 3.281 | 3.293 | 0.011 | 2.202 |
| Absorption 0.5 eV above the least direct gap (1/µm) | 1.41 | 1.64 | 1.41 | 0.24 | 0.84 |
| Absorption 1 eV above the least direct gap (1/µm) | 6.43 | 6.67 | 6.43 | 0.24 | 4.18 |
| Ideal solar efficiency of a 500 nm film (%) | 2.58 | 2.55 | 2.56 | 0.03 | 15.11 |
| Ideal solar efficiency of a 2 µm film (%) | 4.22 | 4.01 | 4.20 | 0.21 | 22.91 |
| Solar limit of a perfect absorber with the same gap (%) | 6.76 | 6.76 | 6.73 | 0.03 | 31.94 |
| Reflectance at 589 nm (%) | 5.71 | 5.71 | 5.71 | 0.01 | 7.83 |

The error bar of HSE06's gaps is the 0.0023 eV between its two meshes, and covers the mesh alone.

#### Limits

The shift rests on HSE06. Another hybrid can give another gap, which the error bars don't cover.

The exciton's radius is too small for the hydrogen model, so its binding is only a rough size.

Local fields differ between the axes, so they can change the birefringence by far more than its error bar here. A self-consistent response to a field includes them, and this spectrum doesn't.



Further known sources of error: the limited number of empty bands.

## Carrier masses of CsZnCuF4 (S41)

The bands are VASP's, in r²SCAN, with a Hubbard U where the polymorph has one.

The values are those of state S41, which stands for the polymorph.

### The bands

The cell, in Å, is the one relaxed in r²SCAN+rVV10, with 28 atoms. Tensors below are in its Cartesian frame, directions in square brackets are the nearest short multiples of its vectors, within 8°, and k-points are fractions of its reciprocal vectors.

```
    0.0000    -6.4308     0.0000
   -7.2207     0.0000     0.1173
    0.5792     0.0000    -9.9052
```

The density was found in r²SCAN without spin–orbit coupling, in VASP, with plane waves to 500 eV on a 4×4×3 mesh. rVV10, which serves the forces, is left out.

VASP printed these iterations, with the energy, its change and the residuals:

```
       N       E                     dE             d eps       ncg     rms          rms(c)
DAV:   1    -0.300849249195E+03   -0.30085E+03   -0.72344E+00  9670   0.342E+01    0.104E+01
DAV:   2    -0.301243174469E+03   -0.39393E+00   -0.10257E+01  9190   0.435E+01    0.145E+01
DAV:   3    -0.299970202961E+03    0.12730E+01   -0.31113E+00  8060   0.206E+01    0.329E+00
DAV:   4    -0.299918340224E+03    0.51863E-01   -0.65848E-01 10060   0.616E+00    0.227E+00
DAV:   5    -0.299920724070E+03   -0.23838E-02   -0.13625E-01  9940   0.289E+00    0.141E+00
DAV:   6    -0.299917618672E+03    0.31054E-02   -0.36679E-02 11180   0.176E+00    0.891E-01
DAV:   7    -0.299916005194E+03    0.16135E-02   -0.25381E-02 10630   0.145E+00    0.343E-01
DAV:   8    -0.299916096041E+03   -0.90847E-04   -0.59052E-03 10560   0.630E-01    0.332E-01
DAV:   9    -0.299915985135E+03    0.11091E-03   -0.25390E-03 10310   0.439E-01    0.113E-01
DAV:  10    -0.299915759764E+03    0.22537E-03   -0.57289E-04  6480   0.291E-01    0.368E-02
DAV:  11    -0.299915824307E+03   -0.64543E-04   -0.11283E-04  5670   0.155E-01    0.260E-02
DAV:  12    -0.299915818375E+03    0.59324E-05   -0.93384E-05  4730   0.859E-02    0.110E-02
DAV:  13    -0.299915827943E+03   -0.95689E-05   -0.45371E-05  4000   0.629E-02    0.613E-03
DAV:  14    -0.299915836288E+03   -0.83448E-05   -0.19431E-05  3850   0.815E-02    0.366E-03
DAV:  15    -0.299915841021E+03   -0.47329E-05   -0.23210E-05  3780   0.539E-02
   1 F= -.29991584E+03 E0= -.29991584E+03  d E =-.323188E-23
```

Transport needs the bands' slopes within a few kT of each edge, which a uniform mesh smooths over where a valley is narrow. So the levels were found on a 6×6×4 mesh, and its spacing was then halved, up to three times, wherever a band bends sharply near an edge. That gave 110 distinct k-points, 56 of them on the uniform mesh. 9 valence and 2 conduction bands come within 1.2 eV of the edges, and BoltzTraP2 fitted each by a Fourier series that reaches 80 Å in real space. The density, the levels and the fit took 948 s on 60 CPUs (AMD EPYC).

These are the levels in eV that VASP returned at those k-points, beginning with the nearest to either edge. V1 is the highest valence level and C1 the lowest conduction level.

| k | V3 | V2 | V1 | C1 | C2 |
| --- | --- | --- | --- | --- | --- |
| (0.5, 0, 0.5) | 1.7706 | 2.0608 | 2.4652 | 4.6196 | 4.7816 |
| (0, 0, 0) | 1.7843 | 1.9699 | 2.4440 | 4.0041 | 5.1464 |
| (0.333, 0, 0.5) | 1.7714 | 2.0360 | 2.4647 | 4.4296 | 4.9967 |
| (0.167, 0, 0.5) | 1.7730 | 1.9824 | 2.4624 | 4.2565 | 4.9207 |
| (0.25, 0, 0.375) | 1.7731 | 2.0123 | 2.4618 | 4.3061 | 5.0352 |
| (0, 0, 0.5) | 1.7734 | 1.9535 | 2.4604 | 4.1930 | 4.8205 |
| (0.167, 0, 0.375) | 1.7741 | 1.9849 | 2.4603 | 4.2255 | 4.9642 |
| (0.083, 0, 0.375) | 1.7748 | 1.9638 | 2.4588 | 4.1741 | 4.8990 |
| (0.5, 0, 0.25) | 1.7719 | 2.0668 | 2.4583 | 4.5859 | 4.7286 |
| (0.333, 0, 0.25) | 1.7733 | 2.0430 | 2.4581 | 4.3666 | 4.9673 |
| (0, 0, 0.375) | 1.7750 | 1.9559 | 2.4581 | 4.1564 | 4.8752 |
| (0.25, 0, 0.25) | 1.7749 | 2.0179 | 2.4570 | 4.2525 | 5.0635 |
| (0.25, 0.083, −0.375) | 1.7716 | 2.0134 | 2.4556 | 4.3342 | 5.0433 |
| (0.083, 0.083, 0.375) | 1.7720 | 1.9632 | 2.4553 | 4.1861 | 4.9358 |
| (0.167, 0, 0.25) | 1.7768 | 1.9910 | 2.4552 | 4.1624 | 5.0527 |
| (0, 0.083, 0.375) | 1.7721 | 1.9561 | 2.4547 | 4.1682 | 4.9145 |
| (0.25, 0.083, 0.25) | 1.7724 | 2.0120 | 2.4538 | 4.2657 | 5.0712 |
| (0.083, 0, 0.25) | 1.7783 | 1.9698 | 2.4533 | 4.1042 | 5.0112 |
| (0.167, 0.083, −0.375) | 1.7732 | 1.9862 | 2.4533 | 4.2570 | 4.9754 |
| (0.167, 0.083, 0.25) | 1.7738 | 1.9873 | 2.4526 | 4.1757 | 5.0748 |
| (0, 0, 0.25) | 1.7788 | 1.9617 | 2.4524 | 4.0841 | 4.9940 |
| (0.25, 0, 0.125) | 1.7767 | 2.0235 | 2.4522 | 4.2066 | 5.0684 |
| (0.5, 0, 0) | 1.7730 | 2.0726 | 2.4514 | 4.5553 | 4.6828 |
| (0.333, 0, 0) | 1.7749 | 2.0499 | 2.4513 | 4.3139 | 4.9382 |
| (0.083, 0.083, 0.25) | 1.7747 | 1.9686 | 2.4513 | 4.1177 | 5.0427 |
| (0.083, 0.083, −0.375) | 1.7744 | 1.9647 | 2.4512 | 4.2078 | 4.9097 |
| (0, 0.083, 0.25) | 1.7749 | 1.9617 | 2.4506 | 4.0976 | 5.0286 |
| (0.25, 0.083, −0.25) | 1.7734 | 2.0193 | 2.4506 | 4.2841 | 5.0661 |
| (0, 0.083, −0.375) | 1.7749 | 1.9565 | 2.4504 | 4.1909 | 4.8855 |
| (0.25, 0, 0) | 1.7774 | 2.0258 | 2.4501 | 4.1893 | 5.0668 |
| (0.167, 0, 0.125) | 1.7794 | 1.9970 | 2.4500 | 4.1099 | 5.1171 |
| (0.25, 0.083, 0.125) | 1.7742 | 2.0180 | 2.4488 | 4.2246 | 5.0717 |
| (0.167, 0.083, −0.25) | 1.7759 | 1.9924 | 2.4479 | 4.1978 | 5.0573 |
| (0.167, 0, 0) | 1.7804 | 1.9995 | 2.4477 | 4.0903 | 5.1358 |
| (0.5, 0.167, 0.5) | 1.7628 | 2.0498 | 2.4475 | 4.6624 | 4.8272 |
| (0.083, 0, 0.125) | 1.7817 | 1.9758 | 2.4475 | 4.0473 | 5.1106 |
| (0.167, 0.083, 0.125) | 1.7765 | 1.9936 | 2.4472 | 4.1291 | 5.1272 |
| (0, 0, 0.125) | 1.7827 | 1.9675 | 2.4465 | 4.0256 | 5.1031 |
| (0.25, 0.083, −0.125) | 1.7749 | 2.0231 | 2.4465 | 4.2362 | 5.0693 |
| (0.333, 0.167, 0.5) | 1.7641 | 2.0283 | 2.4460 | 4.4979 | 5.0123 |
| (0.25, 0.083, 0) | 1.7753 | 2.0225 | 2.4458 | 4.2136 | 5.0681 |
| (0.083, 0.083, −0.25) | 1.7781 | 1.9707 | 2.4454 | 4.1421 | 5.0146 |
| (0.083, 0.083, 0.125) | 1.7783 | 1.9746 | 2.4453 | 4.0675 | 5.1282 |
| (0.083, 0, 0) | 1.7832 | 1.9783 | 2.4451 | 4.0263 | 5.1479 |
| (0, 0.083, 0.125) | 1.7790 | 1.9674 | 2.4445 | 4.0461 | 5.1233 |
| (0, 0.083, −0.25) | 1.7790 | 1.9622 | 2.4443 | 4.1228 | 4.9966 |
| (0.167, 0.083, −0.125) | 1.7780 | 1.9971 | 2.4438 | 4.1427 | 5.1197 |
| (0.167, 0.083, 0) | 1.7782 | 1.9976 | 2.4435 | 4.1169 | 5.1396 |
| (0.333, 0.167, 0.25) | 1.7652 | 2.0237 | 2.4418 | 4.4309 | 4.9813 |
| (0.167, 0.167, 0.5) | 1.7669 | 1.9811 | 2.4417 | 4.3375 | 5.0051 |
| (0.083, 0.167, 0.375) | 1.7666 | 1.9631 | 2.4417 | 4.2451 | 5.0058 |
| (0.5, 0.167, 0.25) | 1.7638 | 2.0439 | 2.4412 | 4.6282 | 4.7730 |
| (0, 0.167, 0.375) | 1.7666 | 1.9570 | 2.4411 | 4.2277 | 4.9887 |
| (0.083, 0.083, −0.125) | 1.7808 | 1.9760 | 2.4411 | 4.0821 | 5.1140 |
| (0.083, 0.083, 0) | 1.7809 | 1.9776 | 2.4410 | 4.0544 | 5.1550 |
| (0.167, 0.167, 0.25) | 1.7676 | 1.9826 | 2.4409 | 4.2380 | 5.1088 |
| (0.5, 0.167, −0.25) | 1.7639 | 2.0590 | 2.4407 | 4.6339 | 4.7851 |
| (0, 0.083, 0) | 1.7820 | 1.9699 | 2.4399 | 4.0327 | 5.1547 |
| (0, 0.083, −0.125) | 1.7820 | 1.9677 | 2.4399 | 4.0611 | 5.1064 |
| (0.083, 0.167, 0.25) | 1.7681 | 1.9675 | 2.4398 | 4.1827 | 5.0927 |
| (0, 0.167, 0.25) | 1.7682 | 1.9620 | 2.4393 | 4.1636 | 5.0835 |
| (0.333, 0.167, −0.25) | 1.7659 | 2.0382 | 2.4389 | 4.4546 | 4.9822 |
| (0, 0.167, 0.5) | 1.7681 | 1.9551 | 2.4387 | 4.2771 | 4.9235 |
| (0.083, 0.167, 0.125) | 1.7712 | 1.9729 | 2.4349 | 4.1413 | 5.1537 |
| (0.333, 0.167, 0) | 1.7671 | 2.0340 | 2.4346 | 4.3957 | 4.9529 |
| (0.5, 0.167, 0) | 1.7650 | 2.0535 | 2.4344 | 4.6026 | 4.7370 |
| (0, 0.167, 0.125) | 1.7716 | 1.9674 | 2.4343 | 4.1212 | 5.1531 |
| (0.167, 0.167, −0.25) | 1.7715 | 1.9912 | 2.4328 | 4.2776 | 5.0876 |
| (0.167, 0.167, 0) | 1.7722 | 1.9925 | 2.4320 | 4.1941 | 5.1462 |
| (0.083, 0.167, 0) | 1.7744 | 1.9761 | 2.4298 | 4.1358 | 5.1699 |
| (0, 0.167, 0) | 1.7752 | 1.9698 | 2.4289 | 4.1156 | 5.1726 |
| (0, 0.167, −0.25) | 1.7756 | 1.9630 | 2.4284 | 4.2089 | 5.0386 |
| (0.083, 0.167, −0.125) | 1.7757 | 1.9753 | 2.4277 | 4.1680 | 5.1371 |
| (0, 0.167, −0.125) | 1.7769 | 1.9680 | 2.4264 | 4.1485 | 5.1326 |
| (0.083, 0.25, 0.25) | 1.7599 | 1.9668 | 2.4220 | 4.2939 | 5.1328 |
| (0, 0.25, 0.25) | 1.7599 | 1.9629 | 2.4216 | 4.2766 | 5.1293 |
| (0.083, 0.25, 0.125) | 1.7621 | 1.9712 | 2.4191 | 4.2617 | 5.1655 |
| (0, 0.25, 0.125) | 1.7622 | 1.9676 | 2.4186 | 4.2437 | 5.1685 |
| (0.083, 0.25, 0) | 1.7651 | 1.9741 | 2.4144 | 4.2625 | 5.1738 |
| (0, 0.25, 0) | 1.7656 | 1.9699 | 2.4137 | 4.2446 | 5.1792 |
| (0.5, 0.333, 0.5) | 1.7463 | 2.0288 | 2.4118 | 4.7579 | 4.9289 |
| (0.083, 0.25, −0.125) | 1.7675 | 1.9739 | 2.4109 | 4.2957 | 5.1580 |
| (0, 0.25, −0.125) | 1.7685 | 1.9684 | 2.4097 | 4.2787 | 5.1587 |
| (0.333, 0.333, 0.5) | 1.7491 | 2.0130 | 2.4083 | 4.6658 | 5.0398 |
| (0.5, 0.333, 0.25) | 1.7471 | 2.0140 | 2.4061 | 4.7297 | 4.8864 |
| (0.333, 0.333, 0.25) | 1.7499 | 2.0003 | 2.4058 | 4.6159 | 5.0083 |
| (0.5, 0.333, −0.25) | 1.7473 | 2.0297 | 2.4057 | 4.7353 | 4.8983 |
| (0.167, 0.333, 0.25) | 1.7525 | 1.9747 | 2.4040 | 4.4799 | 5.1270 |
| (0.333, 0.333, −0.25) | 1.7502 | 2.0149 | 2.4031 | 4.6407 | 5.0120 |
| (0, 0.333, 0.25) | 1.7523 | 1.9641 | 2.4023 | 4.4239 | 5.1336 |
| (0.333, 0.333, 0) | 1.7510 | 2.0025 | 2.4006 | 4.5952 | 4.9828 |
| (0.167, 0.333, 0.5) | 1.7544 | 1.9784 | 2.4002 | 4.5547 | 5.1135 |
| (0.5, 0.333, 0) | 1.7481 | 2.0152 | 2.4000 | 4.7090 | 4.8594 |
| (0.167, 0.333, 0) | 1.7547 | 1.9794 | 2.3999 | 4.4601 | 5.1239 |
| (0, 0.333, 0) | 1.7555 | 1.9701 | 2.3984 | 4.4041 | 5.1488 |
| (0.167, 0.333, −0.25) | 1.7566 | 1.9828 | 2.3961 | 4.5275 | 5.1264 |
| (0, 0.333, 0.5) | 1.7575 | 1.9590 | 2.3953 | 4.5092 | 5.0852 |
| (0.5, 0.5, 0.5) | 1.7378 | 2.0188 | 2.3937 | 4.8122 | 4.9870 |
| (0, 0.333, −0.25) | 1.7609 | 1.9651 | 2.3914 | 4.4808 | 5.1244 |
| (0.333, 0.5, 0.5) | 1.7417 | 2.0056 | 2.3893 | 4.7761 | 5.0534 |
| (0.5, 0.5, 0.25) | 1.7385 | 2.0077 | 2.3882 | 4.7908 | 4.9576 |
| (0.333, 0.5, 0.25) | 1.7428 | 1.9963 | 2.3864 | 4.7509 | 5.0250 |
| (0.167, 0.5, 0) | 1.7462 | 1.9733 | 2.3837 | 4.6710 | 5.0512 |
| (0.333, 0.5, 0) | 1.7441 | 1.9869 | 2.3834 | 4.7287 | 4.9992 |
| (0, 0.5, 0) | 1.7447 | 1.9705 | 2.3830 | 4.6465 | 5.0251 |
| (0.5, 0.5, 0) | 1.7402 | 1.9959 | 2.3826 | 4.7711 | 4.9310 |
| (0.167, 0.5, 0.25) | 1.7471 | 1.9749 | 2.3816 | 4.6973 | 5.0700 |
| (0.167, 0.5, 0.5) | 1.7479 | 1.9770 | 2.3795 | 4.7299 | 5.0838 |
| (0, 0.5, 0.25) | 1.7482 | 1.9659 | 2.3784 | 4.6747 | 5.0421 |
| (0, 0.5, 0.5) | 1.7524 | 1.9613 | 2.3737 | 4.7116 | 5.0468 |

BoltzTraP2 returned 2.4652 eV for the valence band's top and 4.0041 eV for the conduction band's bottom. Their difference is a gap of 1.539 eV, against 1.515 eV in the run that relaxed the cell, which had rVV10 and other settings. A semilocal gap is too narrow, and a hybrid functional widens it by mixing in exact exchange. In separate runs in our DFT code, the dielectric-dependent hybrid of r²SCAN made this state's gap 3.307 eV wider than r²SCAN did, so for transport the two sides were moved that much further apart. That matters only for carriers that heat excites across it, and leaves the masses as they are.

A series can swing between its points, so 40 further k-points beside the edges were calculated and kept out of the fit:

| k | V1 calculated | V1 fitted | C1 calculated | C1 fitted |
| --- | --- | --- | --- | --- |
| (−0.005, 0.007, 0.018) | 2.4440 | 2.4441 | 4.0048 | 4.0047 |
| (0.026, −0.019, 0.013) | 2.4438 | 2.4439 | 4.0082 | 4.0083 |
| (0.016, 0.047, −0.048) | 2.4425 | 2.4425 | 4.0190 | 4.0191 |
| (0.068, −0.038, −0.088) | 2.4459 | 2.4459 | 4.0330 | 4.0331 |
| (−0.005, 0.007, 0.268) | 2.4536 | 2.4536 | 4.0934 | 4.0935 |
| (0.026, −0.019, 0.263) | 2.4522 | 2.4522 | 4.0979 | 4.0979 |
| (0.016, 0.047, 0.202) | 2.4503 | 2.4503 | 4.0614 | 4.0614 |
| (0.068, −0.038, 0.162) | 2.4465 | 2.4465 | 4.0639 | 4.0638 |
| (−0.005, 0.007, −0.482) | 2.4603 | 2.4603 | 4.1926 | 4.1925 |
| (0.026, −0.019, −0.487) | 2.4602 | 2.4602 | 4.1949 | 4.1947 |
| (0.016, 0.047, 0.452) | 2.4587 | 2.4587 | 4.1915 | 4.1913 |
| (0.068, −0.038, 0.412) | 2.4577 | 2.4578 | 4.1937 | 4.1934 |
| (−0.005, 0.174, 0.018) | 2.4284 | 2.4284 | 4.1234 | 4.1235 |
| (0.026, 0.148, 0.013) | 2.4324 | 2.4324 | 4.0934 | 4.0933 |
| (0.016, 0.214, −0.048) | 2.4189 | 2.4189 | 4.1936 | 4.1938 |
| (0.068, 0.129, −0.088) | 2.4339 | 2.4339 | 4.1036 | 4.1037 |
| (0.162, 0.007, 0.018) | 2.4476 | 2.4476 | 4.0860 | 4.0860 |
| (0.193, −0.019, 0.013) | 2.4483 | 2.4483 | 4.1197 | 4.1204 |
| (0.183, 0.047, −0.048) | 2.4468 | 2.4468 | 4.1199 | 4.1202 |
| (0.235, −0.038, −0.088) | 2.4504 | 2.4504 | 4.1811 | 4.1817 |
| (0.162, 0.007, 0.268) | 2.4561 | 2.4561 | 4.1664 | 4.1664 |
| (0.193, −0.019, 0.263) | 2.4557 | 2.4556 | 4.1977 | 4.1983 |
| (0.183, 0.047, 0.202) | 2.4532 | 2.4532 | 4.1575 | 4.1578 |
| (0.235, −0.038, 0.162) | 2.4514 | 2.4514 | 4.2067 | 4.2072 |
| (0.162, 0.007, −0.482) | 2.4622 | 2.4622 | 4.2526 | 4.2525 |
| (0.193, −0.019, −0.487) | 2.4625 | 2.4626 | 4.2777 | 4.2777 |
| (0.183, 0.047, 0.452) | 2.4609 | 2.4610 | 4.2684 | 4.2685 |
| (0.235, −0.038, 0.412) | 2.4610 | 2.4610 | 4.3093 | 4.3093 |
| (0.329, 0.007, 0.268) | 2.4588 | 2.4588 | 4.3655 | 4.3649 |
| (0.359, −0.019, 0.263) | 2.4583 | 2.4584 | 4.4126 | 4.4179 |
| (0.349, 0.047, 0.202) | 2.4550 | 2.4551 | 4.3779 | 4.3825 |
| (0.401, −0.038, 0.162) | 2.4536 | 2.4536 | 4.4522 | 4.4689 |
| (0.329, 0.007, −0.482) | 2.4645 | 2.4646 | 4.4231 | 4.4226 |
| (0.359, −0.019, −0.487) | 2.4646 | 2.4646 | 4.4644 | 4.4693 |
| (0.349, 0.047, 0.452) | 2.4630 | 2.4630 | 4.4520 | 4.4552 |
| (0.401, −0.038, 0.412) | 2.4629 | 2.4629 | 4.5173 | 4.5307 |
| (0.495, 0.007, −0.482) | 2.4651 | 2.4651 | 4.6191 | 4.6192 |
| (−0.474, −0.019, −0.487) | 2.4649 | 2.4649 | 4.6088 | 4.6129 |
| (−0.484, 0.047, 0.452) | 2.4633 | 2.4634 | 4.6169 | 4.6179 |
| (−0.432, −0.038, 0.412) | 2.4630 | 2.4630 | 4.5584 | 4.5723 |

Over all the bands, weighted by how near each level is to its edge, the root mean square miss is 0.4 meV. The series doesn't overshoot the calculated edges.

### Valleys and band edges

A valley is a minimum of a band's distance from the gap. Minima with a barrier of under 15 meV between them count as one valley, which is placed at a point of symmetry if it holds one, and its depth is that of its lowest point. These lie within 0.3 eV of their edge. Copies are those that symmetry makes, less any that are joined in that way, and more copies or bands hold more carriers at the same energy.

| Carriers | k | Depth (eV) | Copies | Bands |
| --- | --- | --- | --- | --- |
| holes | (0.5, 0, 0.5) | 0.000 | 1 | 1 |
| electrons | (0, 0, 0) | 0.000 | 1 | 1 |

The highest valence band is 0.09 eV wide among the calculated points, and the lowest conduction band 0.81 eV.

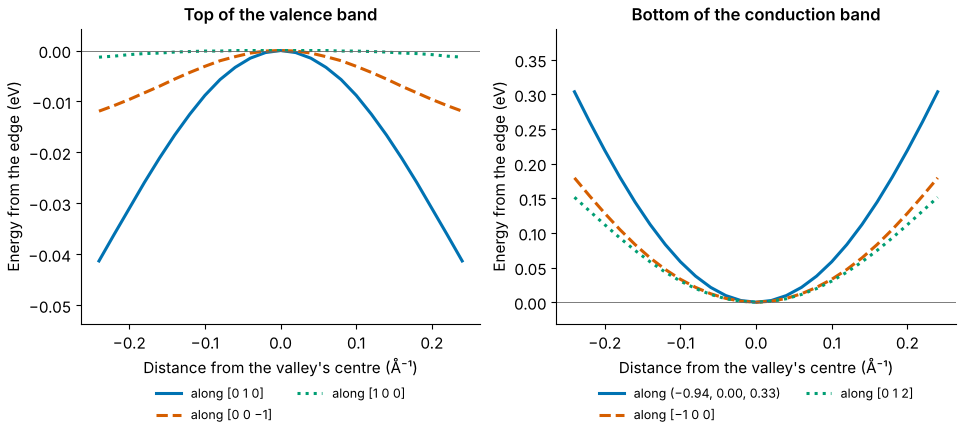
The interpolated bands of CsZnCuF4 (S41) near each edge, in r²SCAN, along the three principal axes of that side's conductivity. Thick lines are the band at the edge, and thin ones any of the next three that come into view. The two panels have their own scales.

The band at the holes' edge, in eV from that edge, through k = (0.5, 0, 0.5):

| Distance (Å⁻¹) | Along [0 1 0] | Along [0 0 −1] | Along [1 0 0] |
| --- | --- | --- | --- |
| −0.24 | −0.0413 | −0.0119 | −0.0013 |
| −0.22 | −0.0361 | −0.0108 | −0.0011 |
| −0.20 | −0.0310 | −0.0096 | −0.0008 |
| −0.18 | −0.0259 | −0.0083 | −0.0006 |
| −0.16 | −0.0211 | −0.0070 | −0.0005 |
| −0.14 | −0.0166 | −0.0056 | −0.0003 |
| −0.12 | −0.0125 | −0.0043 | −0.0002 |
| −0.10 | −0.0088 | −0.0031 | −0.0001 |
| −0.08 | −0.0057 | −0.0020 | −0.0001 |
| −0.06 | −0.0033 | −0.0012 | 0.0000 |
| −0.04 | −0.0015 | −0.0005 | 0.0000 |
| −0.02 | −0.0004 | −0.0001 | 0.0000 |
| 0.00 | 0.0000 | 0.0000 | 0.0000 |
| 0.02 | −0.0004 | −0.0001 | 0.0000 |
| 0.04 | −0.0015 | −0.0005 | 0.0000 |
| 0.06 | −0.0033 | −0.0012 | 0.0000 |
| 0.08 | −0.0057 | −0.0020 | −0.0001 |
| 0.10 | −0.0088 | −0.0031 | −0.0001 |
| 0.12 | −0.0125 | −0.0043 | −0.0002 |
| 0.14 | −0.0166 | −0.0056 | −0.0003 |
| 0.16 | −0.0211 | −0.0070 | −0.0005 |
| 0.18 | −0.0259 | −0.0083 | −0.0006 |
| 0.20 | −0.0310 | −0.0096 | −0.0008 |
| 0.22 | −0.0361 | −0.0108 | −0.0011 |
| 0.24 | −0.0413 | −0.0119 | −0.0013 |

Its rise is its mean move away from the gap at ±0.04 Å⁻¹, and a parabola has m/mₑ = 3.81 eV Å² × k² over that rise. These masses are the fitted series' at this one point, and the next section's average over all the warm carriers.

| Along | Rise (meV) | Mass (mₑ) |
| --- | --- | --- |
| [0 1 0] | 1.50 | 4.1 |
| [0 0 −1] | 0.50 | 12 |
| [1 0 0] | 0.00 | flat |

The band at the electrons' edge, in eV from that edge, through k = (0, 0, 0):

| Distance (Å⁻¹) | Along (−0.94, 0.00, 0.33) | Along [−1 0 0] | Along [0 1 2] |
| --- | --- | --- | --- |
| −0.24 | 0.3038 | 0.1795 | 0.1515 |
| −0.22 | 0.2605 | 0.1534 | 0.1316 |
| −0.20 | 0.2193 | 0.1284 | 0.1119 |
| −0.18 | 0.1806 | 0.1049 | 0.0928 |
| −0.16 | 0.1447 | 0.0833 | 0.0748 |
| −0.14 | 0.1122 | 0.0640 | 0.0583 |
| −0.12 | 0.0833 | 0.0473 | 0.0434 |
| −0.10 | 0.0584 | 0.0331 | 0.0305 |
| −0.08 | 0.0377 | 0.0215 | 0.0197 |
| −0.06 | 0.0214 | 0.0122 | 0.0112 |
| −0.04 | 0.0096 | 0.0055 | 0.0050 |
| −0.02 | 0.0024 | 0.0014 | 0.0013 |
| 0.00 | 0.0000 | 0.0000 | 0.0000 |
| 0.02 | 0.0024 | 0.0014 | 0.0013 |
| 0.04 | 0.0096 | 0.0055 | 0.0050 |
| 0.06 | 0.0214 | 0.0122 | 0.0112 |
| 0.08 | 0.0377 | 0.0215 | 0.0197 |
| 0.10 | 0.0584 | 0.0331 | 0.0305 |
| 0.12 | 0.0833 | 0.0473 | 0.0434 |
| 0.14 | 0.1122 | 0.0640 | 0.0583 |
| 0.16 | 0.1447 | 0.0833 | 0.0748 |
| 0.18 | 0.1806 | 0.1049 | 0.0928 |
| 0.20 | 0.2193 | 0.1284 | 0.1119 |
| 0.22 | 0.2605 | 0.1534 | 0.1316 |
| 0.24 | 0.3038 | 0.1795 | 0.1515 |

Its rises and masses are found in the same way.

| Along | Rise (meV) | Mass (mₑ) |
| --- | --- | --- |
| (−0.94, 0.00, 0.33) | 9.60 | 0.63 |
| [−1 0 0] | 5.50 | 1.1 |
| [0 1 2] | 5.00 | 1.2 |

### Effective masses

The mass that counts for conduction averages over every valley and band that the carriers occupy. With one time τ between collisions, σ = ne²τ/m, so the calculated σ/τ and n give the tensor 1/m without any knowledge of τ.

For holes at 300 K, BoltzTraP2 returned these densities and conductivities, with σ/τ in 10¹⁶ S/(m s):

| Fermi level into the band (eV) | Holes per cm³ | xx | xy | xz | yy | yz | zz |
| --- | --- | --- | --- | --- | --- | --- | --- |
| −0.300 | 1.10×10¹⁶ | 0.0044 | 0.0000 | 0.0000 | 0.0001 | 0.0000 | 0.0003 |
| −0.280 | 2.38×10¹⁶ | 0.0096 | 0.0000 | 0.0000 | 0.0001 | 0.0000 | 0.0007 |
| −0.260 | 5.16×10¹⁶ | 0.0208 | 0.0000 | 0.0001 | 0.0003 | 0.0000 | 0.0015 |
| −0.240 | 1.12×10¹⁷ | 0.0451 | 0.0000 | 0.0001 | 0.0005 | 0.0000 | 0.0033 |
| −0.220 | 2.42×10¹⁷ | 0.0977 | 0.0000 | 0.0003 | 0.0012 | 0.0000 | 0.0071 |
| −0.200 | 5.25×10¹⁷ | 0.2118 | 0.0000 | 0.0006 | 0.0026 | 0.0000 | 0.0154 |
| −0.180 | 1.14×10¹⁸ | 0.4590 | 0.0000 | 0.0014 | 0.0056 | 0.0000 | 0.0333 |
| −0.160 | 2.47×10¹⁸ | 0.9942 | 0.0000 | 0.0030 | 0.0120 | 0.0000 | 0.0722 |
| −0.140 | 5.34×10¹⁸ | 2.1516 | 0.0000 | 0.0064 | 0.0260 | 0.0000 | 0.1560 |
| −0.120 | 1.15×10¹⁹ | 4.6471 | 0.0000 | 0.0138 | 0.0562 | 0.0000 | 0.3364 |
| −0.100 | 2.49×10¹⁹ | 9.9956 | 0.0000 | 0.0290 | 0.1209 | 0.0000 | 0.7206 |
| −0.080 | 5.33×10¹⁹ | 21.3110 | 0.0000 | 0.0589 | 0.2574 | 0.0000 | 1.5232 |

Between those rows, the 1.0×10¹⁷ holes per cm³ of a net doping of 10¹⁷ have this σ/τ, in the same unit:

```
    0.040329     0.000000     0.000122
    0.000000     0.000488     0.000000
    0.000122     0.000000     0.002929
```

Dividing by ne²/mₑ = 0.2818, also in that unit, gives 1/m in 1/mₑ:

```
    0.14312     0.00000     0.00043
    0.00000     0.00173     0.00000
    0.00043     0.00000     0.01039
```

Its principal masses are 7.0 along [0 −1 0], over 30 along [0 0 −1] and over 30 along [−1 0 0]. The conductivity mass of grains side by side is their harmonic mean, 19.3 mₑ. The Fermi level lies 0.243 eV from the edge, inside the gap, where one parabolic band of free electrons would hold 2.09×10¹⁵ per cm³. The density-of-states mass is therefore (1.00×10¹⁷/2.09×10¹⁵)^(2/3) = 13.2 mₑ.

With four different tenths of the k-points left out of the fit, though never the two at the edges, the conductivity mass is 19.32, 19.33, 19.34 and 19.32. Its largest change, 0.011 mₑ, is taken as the error from the sampling.

For electrons at 300 K, BoltzTraP2 returned these densities and conductivities, with σ/τ in 10¹⁶ S/(m s):

| Fermi level into the band (eV) | Electrons per cm³ | xx | xy | xz | yy | yz | zz |
| --- | --- | --- | --- | --- | --- | --- | --- |
| −0.200 | 1.09×10¹⁶ | 0.0426 | 0.0000 | −0.0070 | 0.0254 | 0.0000 | 0.0248 |
| −0.180 | 2.35×10¹⁶ | 0.0923 | 0.0000 | −0.0152 | 0.0552 | 0.0000 | 0.0538 |
| −0.160 | 5.10×10¹⁶ | 0.2001 | 0.0000 | −0.0330 | 0.1196 | 0.0000 | 0.1166 |
| −0.140 | 1.10×10¹⁷ | 0.4334 | 0.0000 | −0.0715 | 0.2590 | 0.0000 | 0.2525 |
| −0.120 | 2.39×10¹⁷ | 0.9377 | 0.0000 | −0.1546 | 0.5603 | 0.0000 | 0.5463 |
| −0.100 | 5.16×10¹⁷ | 2.0247 | 0.0000 | −0.3338 | 1.2099 | 0.0000 | 1.1793 |
| −0.080 | 1.11×10¹⁸ | 4.3524 | 0.0000 | −0.7172 | 2.6006 | 0.0000 | 2.5339 |
| −0.060 | 2.36×10¹⁸ | 9.2696 | 0.0000 | −1.5262 | 5.5380 | 0.0000 | 5.3919 |
| −0.040 | 4.95×10¹⁸ | 19.3799 | 0.0000 | −3.1856 | 11.5756 | 0.0000 | 11.2522 |
| −0.020 | 1.00×10¹⁹ | 39.1558 | 0.0000 | −6.4148 | 23.3780 | 0.0000 | 22.6522 |
| 0.000 | 1.92×10¹⁹ | 74.8468 | 0.0000 | −12.1870 | 44.6587 | 0.0000 | 43.0116 |
| +0.020 | 3.42×10¹⁹ | 132.7240 | 0.0000 | −21.3879 | 79.1267 | 0.0000 | 75.4175 |
| +0.040 | 5.62×10¹⁹ | 216.5030 | 0.0000 | −34.3357 | 128.9510 | 0.0000 | 120.9160 |
| +0.060 | 8.55×10¹⁹ | 326.5210 | 0.0000 | −50.6125 | 194.2570 | 0.0000 | 177.9380 |

Between those rows, the 1.0×10¹⁷ electrons per cm³ of a net doping of 10¹⁷ have this σ/τ, in the same unit:

```
    0.3923     0.0000    -0.0647
    0.0000     0.2344     0.0000
   -0.0647     0.0000     0.2286
```

Dividing by ne²/mₑ = 0.2818, also in that unit, gives 1/m in 1/mₑ:

```
    1.392     0.000    -0.230
    0.000     0.832     0.000
   -0.230     0.000     0.811
```

Its principal masses are 0.68 along (0.94, 0.00, −0.33), 1.2 along [−1 0 0] and 1.4 along [0 −1 −2]. The conductivity mass of grains side by side is their harmonic mean, 0.988 mₑ. The Fermi level lies 0.143 eV from the edge, inside the gap, where one parabolic band of free electrons would hold 1.01×10¹⁷ per cm³. The density-of-states mass is therefore (1.00×10¹⁷/1.01×10¹⁷)^(2/3) = 0.994 mₑ.

With four different tenths of the k-points left out of the fit, though never the two at the edges, the conductivity mass is 0.9879, 0.9880, 0.9880 and 0.9884. Its largest change, 3.9×10⁻⁴ mₑ, is taken as the error from the sampling. BoltzTraP2's four fits and sums, for both carriers, took 8 s on 4 CPUs (AMD EPYC).

Hotter carriers reach further from the edge, where a band is no longer a parabola and other valleys begin:

| Carriers | T (K) | Lightest | Middle | Heaviest | Conductivity mass | Density-of-states mass |
| --- | --- | --- | --- | --- | --- | --- |
| holes | 300 | 6.99 | over 30 | over 30 | 19.3 | 13.2 |
| holes | 600 | 12.1 | over 30 | over 30 | over 30 | 9.44 |
| holes | 900 | 17.6 | over 30 | over 30 | over 30 | 7.32 |
| electrons | 300 | 0.679 | 1.20 | 1.37 | 0.988 | 0.994 |
| electrons | 600 | 0.737 | 1.29 | 1.69 | 1.10 | 1.04 |
| electrons | 900 | 0.800 | 1.38 | 2.21 | 1.24 | 1.09 |

### The undoped crystal

A band holds carriers as N = 2(m kT/2πħ²)^(3/2) levels at its edge would, with m the density-of-states mass above. Heat then excites nᵢ = √(N_c N_v) exp(−E_g/2kT) of each kind. The gap is 1.539 + 3.307 = 4.846 eV, with the correction from the dielectric-dependent hybrid of r²SCAN, and is kept at its value for atoms at rest. Hybrids differ in how much exact exchange they mix in, and so in the gap. In the calculation of this polymorph's optics, HSE06 widens it by 2.825 − 1.515 = 1.310 eV. That would multiply nᵢ at 300 K by exp((3.307 − 1.310) eV/2kT), which is about 5.9×10¹⁶, and shows how uncertain nᵢ is.

| T (K) | N_c (per cm³) | N_v (per cm³) | E_g/2kT | nᵢ (per cm³) | Fermi level above the valence top (eV) |
| --- | --- | --- | --- | --- | --- |
| 300 | 2.49×10¹⁹ | 1.20×10²¹ | 93.72 | 3.42×10⁻²¹ | 2.473 |
| 600 | 7.58×10¹⁹ | 2.06×10²¹ | 46.86 | 1.76 | 2.508 |
| 900 | 1.48×10²⁰ | 2.58×10²¹ | 31.24 | 1.67×10⁷ | 2.534 |

### The Hall effect

With one kind of carrier alone, a Hall measurement gives n/r in place of the carriers' density n. With one time between collisions, the factor r is 1 for a single parabolic band, and departs from it where bands are warped or where light and heavy carriers conduct together. The sums were taken on a mesh of 75×75×49. For each carrier, S is the sum of v²(−∂f/∂E) along an axis, in 1/mₑ, and A is that of the slopes times the band's curvature in the plane of two axes, in 1/mₑ². For a field along axis 3, r₃ = A₁₂/(S₁S₂), and likewise for the others. None is given where the carriers would have to move along an axis with a mass over 3, since they would hop. A time that changes with energy would raise r. The fit and these sums took 7 s on 16 CPUs (Intel Xeon).

For electrons, axes 1, 2 and 3 lie along (−0.94, 0.00, 0.33), [1 0 0] and [0 −1 −2].

| T (K) | Per cm³ | S₁ | S₂ | S₃ | A₂₃ | A₁₃ | A₁₂ | r₁ | r₂ | r₃ |
| --- | --- | --- | --- | --- | --- | --- | --- | --- | --- | --- |
| 300 | 10¹⁷ | 1.473 | 0.8320 | 0.7315 | 0.6113 | 1.081 | 1.227 | 1.00 | 1.00 | 1.00 |
| 300 | 10¹⁹ | 1.466 | 0.8285 | 0.7248 | 0.6033 | 1.067 | 1.217 | 1.00 | 1.00 | 1.00 |
| 300 | 10²⁰ | 1.410 | 0.8020 | 0.6647 | 0.5375 | 0.9431 | 1.134 | 1.01 | 1.01 | 1.00 |
| 600 | 10¹⁷ | 1.352 | 0.7771 | 0.5966 | 0.4780 | 0.8254 | 1.062 | 1.03 | 1.03 | 1.01 |
| 600 | 10¹⁹ | 1.347 | 0.7748 | 0.5908 | 0.4723 | 0.8145 | 1.055 | 1.03 | 1.03 | 1.01 |
| 600 | 10²⁰ | 1.301 | 0.7544 | 0.5393 | 0.4228 | 0.7187 | 0.9942 | 1.04 | 1.04 | 1.01 |
| 900 | 10¹⁷ | 1.231 | 0.7223 | 0.4716 | 0.3658 | 0.6066 | 0.9138 | 1.07 | 1.07 | 1.03 |
| 900 | 10¹⁹ | 1.227 | 0.7205 | 0.4674 | 0.3620 | 0.5992 | 0.9088 | 1.07 | 1.07 | 1.03 |
| 900 | 10²⁰ | 1.192 | 0.7051 | 0.4310 | 0.3291 | 0.5350 | 0.8661 | 1.08 | 1.08 | 1.03 |

### Limits

A mass's error bar is its largest change when a tenth of the k-points is left out of the fit. That covers the sampling alone, and not the functional or the model. No Boltzmann mobility is given for holes. The holes' conductivity mass is over 3 electron masses, so they would go only about an atomic spacing between collisions, and band transport doesn't describe them. No Boltzmann mobility is given for electrons. It would need the static permittivity and the elastic constants of this cell from DFT. Whether the crystal can be doped is a question for its defects.

## Thermoelectric transport in CsZnCuF4 (S41)

The bands are VASP's, in r²SCAN, with a Hubbard U where the polymorph has one.

The values are those of state S41, which stands for the polymorph. The bands, and any rates of scattering, are those of the calculation of the carriers.

### From the bands alone

The Seebeck coefficient S is the mean entropy that a carrier takes with it, over its charge. It depends on how the time between collisions changes with energy, and not on its size, so with few carriers, all of one kind, the bands nearly settle it. Rigid bands are filled to each doping. Two simple models show how much it hangs on the scattering: one time for all carriers, and a rate in proportion to the density of states, as sound waves give. σ/τ is the conductivity for each second of that one time. A mean S is tr(σS)/tr σ, in which each direction counts by its conductivity, so off-diagonal terms can put it outside the three entries shown. The second model's rate can turn the sign of S, which is that model's doing and no prediction. Where heat excites about as many carriers as the doping gives, electrons and holes cancel in S, which then hangs on the gap and on the ratio of their times.

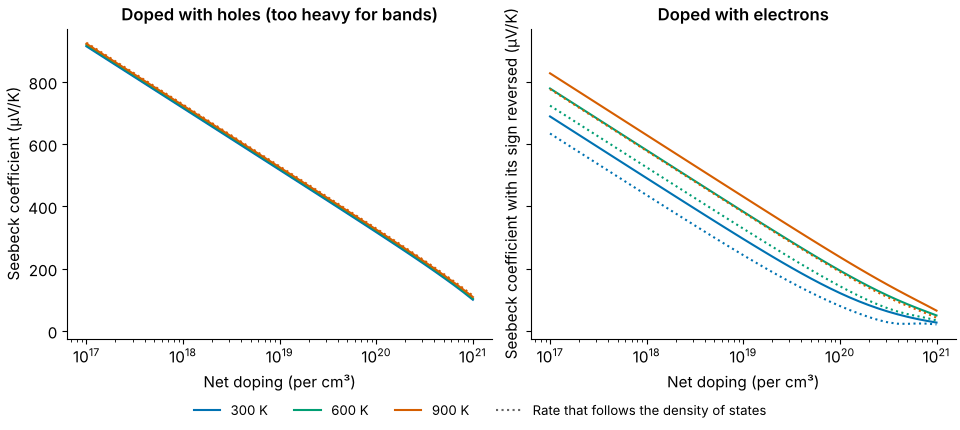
The Seebeck coefficient of CsZnCuF4 (S41) from its bands alone, for grains side by side. Solid lines give every carrier the same time between collisions, and dotted ones a rate of scattering in proportion to the density of states. Where the carriers are too heavy for bands, the values are only formal.

With holes, which are too heavy for band transport, so that these are formal values, BoltzTraP2's sums give the following, with S in μV/K:

| T (K) | Net doping per cm³ | Fermi level into the band (eV) | S xx | S yy | S zz | Mean S | Mean S in the second model | σ/τ (S/(m s)) |
| --- | --- | --- | --- | --- | --- | --- | --- | --- |
| 300 | 10¹⁷ | −0.243 | +917 | +920 | +875 | +914 | +917 | 1.46×10¹⁴ |
| 300 | 3×10¹⁷ | −0.214 | +822 | +825 | +781 | +820 | +822 | 4.37×10¹⁴ |
| 300 | 10¹⁸ | −0.183 | +719 | +721 | +677 | +716 | +718 | 1.46×10¹⁵ |
| 300 | 3×10¹⁸ | −0.155 | +624 | +627 | +582 | +621 | +624 | 4.37×10¹⁵ |
| 300 | 10¹⁹ | −0.124 | +520 | +523 | +478 | +517 | +520 | 1.46×10¹⁶ |
| 300 | 3×10¹⁹ | −0.095 | +425 | +428 | +383 | +422 | +425 | 4.35×10¹⁶ |
| 300 | 10²⁰ | −0.063 | +320 | +324 | +278 | +317 | +320 | 1.43×10¹⁷ |
| 300 | 3×10²⁰ | −0.033 | +221 | +227 | +180 | +219 | +222 | 4.12×10¹⁷ |
| 300 | 10²¹ | +0.007 | +102 | +116 | +62 | +100 | +104 | 1.16×10¹⁸ |
| 600 | 10¹⁷ | −0.514 | +920 | +934 | +898 | +919 | +921 | 8.31×10¹³ |
| 600 | 3×10¹⁷ | −0.457 | +825 | +849 | +804 | +824 | +827 | 2.49×10¹⁴ |
| 600 | 10¹⁸ | −0.394 | +721 | +746 | +700 | +721 | +723 | 8.31×10¹⁴ |
| 600 | 3×10¹⁸ | −0.338 | +627 | +651 | +605 | +626 | +628 | 2.49×10¹⁵ |
| 600 | 10¹⁹ | −0.275 | +523 | +548 | +501 | +522 | +524 | 8.29×10¹⁵ |
| 600 | 3×10¹⁹ | −0.218 | +428 | +453 | +406 | +427 | +429 | 2.48×10¹⁶ |
| 600 | 10²⁰ | −0.155 | +323 | +348 | +301 | +322 | +324 | 8.13×10¹⁶ |
| 600 | 3×10²⁰ | −0.095 | +224 | +252 | +203 | +223 | +226 | 2.33×10¹⁷ |
| 600 | 10²¹ | −0.021 | +104 | +142 | +84 | +104 | +106 | 6.48×10¹⁷ |
| 900 | 10¹⁷ | −0.788 | +921 | +1038 | +910 | +923 | +926 | 5.70×10¹³ |
| 900 | 3×10¹⁷ | −0.703 | +827 | +944 | +815 | +828 | +831 | 1.71×10¹⁴ |
| 900 | 10¹⁸ | −0.609 | +723 | +840 | +712 | +724 | +727 | 5.70×10¹⁴ |
| 900 | 3×10¹⁸ | −0.524 | +628 | +745 | +617 | +630 | +633 | 1.71×10¹⁵ |
| 900 | 10¹⁹ | −0.431 | +524 | +643 | +513 | +526 | +529 | 5.69×10¹⁵ |
| 900 | 3×10¹⁹ | −0.345 | +429 | +549 | +418 | +431 | +434 | 1.70×10¹⁶ |
| 900 | 10²⁰ | −0.250 | +324 | +447 | +313 | +326 | +329 | 5.58×10¹⁶ |
| 900 | 3×10²⁰ | −0.161 | +226 | +356 | +215 | +227 | +231 | 1.60×10¹⁷ |
| 900 | 10²¹ | −0.052 | +106 | +271 | +98 | +109 | +114 | 4.43×10¹⁷ |

With four different tenths of the k-points left out of the fit, the mean S at 300 K and 10¹⁹ holes per cm³ is +517.3, +517.3, +517.4 and +517.3.

With electrons, BoltzTraP2's sums give the following, with S in μV/K:

| T (K) | Net doping per cm³ | Fermi level into the band (eV) | S xx | S yy | S zz | Mean S | Mean S in the second model | σ/τ (S/(m s)) |
| --- | --- | --- | --- | --- | --- | --- | --- | --- |
| 300 | 10¹⁷ | −0.143 | −693 | −691 | −681 | −689 | −634 | 2.85×10¹⁵ |
| 300 | 3×10¹⁷ | −0.114 | −598 | −597 | −587 | −595 | −540 | 8.55×10¹⁵ |
| 300 | 10¹⁸ | −0.083 | −495 | −493 | −483 | −491 | −436 | 2.85×10¹⁶ |
| 300 | 3×10¹⁸ | −0.054 | −401 | −399 | −389 | −397 | −343 | 8.54×10¹⁶ |
| 300 | 10¹⁹ | −0.020 | −299 | −298 | −287 | −296 | −244 | 2.84×10¹⁷ |
| 300 | 3×10¹⁹ | +0.015 | −211 | −210 | −198 | −207 | −159 | 8.41×10¹⁷ |
| 300 | 10²⁰ | +0.068 | −127 | −126 | −109 | −122 | −80 | 2.70×10¹⁸ |
| 300 | 3×10²⁰ | +0.148 | −74 | −71 | −37 | −64 | −29 | 7.22×10¹⁸ |
| 300 | 10²¹ | +0.306 | −31 | −33 | +17 | −27 | −21 | 1.78×10¹⁹ |
| 600 | 10¹⁷ | −0.343 | −789 | −787 | −750 | −779 | −724 | 2.56×10¹⁵ |
| 600 | 3×10¹⁷ | −0.286 | −695 | −692 | −656 | −684 | −629 | 7.68×10¹⁵ |
| 600 | 10¹⁸ | −0.224 | −591 | −589 | −552 | −581 | −526 | 2.56×10¹⁶ |
| 600 | 3×10¹⁸ | −0.166 | −497 | −494 | −457 | −486 | −431 | 7.67×10¹⁶ |
| 600 | 10¹⁹ | −0.102 | −394 | −391 | −354 | −383 | −329 | 2.55×10¹⁷ |
| 600 | 3×10¹⁹ | −0.041 | −302 | −299 | −260 | −291 | −237 | 7.57×10¹⁷ |
| 600 | 10²⁰ | +0.036 | −206 | −203 | −159 | −194 | −144 | 2.44×10¹⁸ |
| 600 | 3×10²⁰ | +0.130 | −129 | −127 | −68 | −117 | −75 | 6.65×10¹⁸ |
| 600 | 10²¹ | +0.302 | −57 | −57 | +18 | −50 | −34 | 1.73×10¹⁹ |
| 900 | 10¹⁷ | −0.566 | −841 | −838 | −783 | −828 | −777 | 2.28×10¹⁵ |
| 900 | 3×10¹⁷ | −0.481 | −746 | −743 | −689 | −733 | −682 | 6.83×10¹⁵ |
| 900 | 10¹⁸ | −0.387 | −642 | −640 | −585 | −629 | −578 | 2.28×10¹⁶ |
| 900 | 3×10¹⁸ | −0.302 | −548 | −545 | −490 | −535 | −484 | 6.82×10¹⁶ |
| 900 | 10¹⁹ | −0.207 | −444 | −442 | −387 | −431 | −381 | 2.27×10¹⁷ |
| 900 | 3×10¹⁹ | −0.119 | −351 | −348 | −292 | −338 | −288 | 6.75×10¹⁷ |
| 900 | 10²⁰ | −0.014 | −251 | −248 | −188 | −238 | −190 | 2.19×10¹⁸ |
| 900 | 3×10²⁰ | +0.102 | −164 | −161 | −94 | −151 | −111 | 6.08×10¹⁸ |
| 900 | 10²¹ | +0.291 | −74 | −71 | +5 | −65 | −43 | 1.62×10¹⁹ |

With four different tenths of the k-points left out of the fit, the mean S at 300 K and 10¹⁹ electrons per cm³ is −295.5, −295.4, −295.5 and −295.6.

### Limits

The error bar on a Seebeck coefficient from the bands alone is its largest change when a tenth of the k-points is left out of the fit. That covers the sampling alone, and not the functional or the model. No power factor is given for holes. The holes' conductivity mass is over 3 electron masses, so they would go only about an atomic spacing between collisions, and band transport doesn't describe them. No power factor is given for electrons. It would need the static permittivity and the elastic constants of this cell from DFT. The holes are so heavy that they may hop, and the Seebeck coefficient of a band then doesn't apply. The bands are taken as rigid, and as they are at 0 K. Whether the crystal can be doped so far, or survives these temperatures, isn't decided here.
